# Simulated properties of K6Rb6Tl6Hg7Au7F32, polymorph S103

The nominal charges in K6Rb6Tl6Hg7Au7F32 are K +1, Rb +1, Tl +1, Hg +1, Au +1 and F -1. A structure search gave the polymorphs and their orderings their names. “The learned potential” is the interatomic potential of that search. These logs supplement a report on the compound, whose other calculations supply the inputs that aren't derived here.

S103, an ordered state, as relaxed in r²SCAN+rVV10 with no U, in fractional coordinates:
P1; a 6.924, b 11.235, c 16.876, α 107.1, β 101.7, γ 92.6
K 0.843 0.497 0.144
K 0.424 0.120 0.427
K 0.890 0.746 0.593
K 0.343 0.914 0.577
K 0.591 0.792 0.965
K 0.853 0.994 0.467
Rb 0.938 0.327 0.363
Rb 0.345 0.740 0.288
Rb 0.134 0.757 0.037
Rb 0.408 0.536 0.459
Rb 0.332 0.385 0.210
Rb 0.813 0.865 0.202
Tl 0.633 0.120 0.064
Tl 0.871 0.660 0.365
Tl 0.396 0.057 0.212
Tl 0.529 0.720 0.733
Tl 0.203 0.409 0.991
Tl 0.838 0.373 0.574
Hg 0.045 0.926 0.830
Hg 0.038 0.092 0.979
Hg 0.352 0.276 0.618
Hg 0.484 0.042 0.809
Hg 0.673 0.496 0.932
Hg 0.063 0.596 0.809
Hg 0.862 0.116 0.701
Au 0.590 0.255 0.945
Au 0.375 0.510 0.746
Au 0.082 0.337 0.735
Au 0.457 0.287 0.789
Au 0.716 0.415 0.722
Au 0.862 0.303 0.853
Au 0.181 0.173 0.857
F 0.134 0.385 0.542
F 0.776 0.652 0.054
F 0.191 0.905 0.203
F 0.667 0.174 0.217
F 0.663 0.956 0.712
F 0.187 0.553 0.112
F 0.791 0.212 0.459
F 0.222 0.789 0.891
F 0.521 0.723 0.603
F 0.365 0.571 0.955
F 0.271 0.859 0.729
F 0.103 0.700 0.477
F 0.619 0.106 0.583
F 0.496 0.342 0.523
F 0.278 0.203 0.297
F 0.283 0.137 0.110
F 0.835 0.650 0.889
F 0.201 0.105 0.523
F 0.897 0.976 0.049
F 0.497 0.375 0.072
F 0.662 0.762 0.434
F 0.020 0.831 0.355
F 0.967 0.279 0.063
F 0.078 0.536 0.301
F 0.886 0.745 0.745
F 0.492 0.930 0.102
F 0.652 0.895 0.855
F 0.689 0.664 0.244
F 0.668 0.492 0.331
F 0.805 0.512 0.506
F 0.571 0.982 0.306
F 0.998 0.974 0.616
K has 6 or 7 F at 2.49–2.98 Å (uncounted ones from 3.06); Rb has 6 to 8 F at 2.63–3.14 Å (uncounted ones from 3.20); Tl has 3 to 6 F at 2.13–2.86 Å (uncounted ones from 2.81); Hg has 3 F at 2.16–2.52 Å; Au has 0 or 1 F at 2.40 Å; Tl–Au contacts of 2.63 Å.
By those neighbours, the K polyhedra share corners, edges and faces with one another and form isolated groups and chains; the Rb polyhedra share corners and edges with one another and form chains; the Tl polyhedra share faces with one another and form isolated groups; the Hg polyhedra share corners and edges with one another and form isolated groups; no two Au share an anion. All the bonds between cations and anions together form isolated groups and a three-dimensional network.

A calculation below may use another cell or other axes, or relax the structure again.

## Charges and bonding of K6Rb6Tl6Hg7Au7F32 in polymorph S103

It is one ordered structure, in space group P1.

Bader's analysis divides space at the surfaces across which the electron density has no gradient, so that each nucleus has a basin. The basins were found in the density of all electrons, rebuilt from the projector-augmented waves, with the weights of Yu and Trinkle in critic2. The smooth valence density was then added up in them, since a grid can't resolve the cusps at the nuclei.

The cell has 64 atoms, and these vectors in Å, which fix the axes x, y and z and all fractional coordinates: a₁ = (6.9241, 0.0001, -0.0007); a₂ = (-0.5098, 11.2239, -0.0093); a₃ = (-3.4188, -5.1010, 15.7193). The density is that of r²SCAN+rVV10 in VASP at 600 eV, on a 5×3×2 mesh of k-points, and is tabulated on a grid of 100×162×250 points.

```
       N       E                     dE             d eps       ncg     rms          rms(c)
DAV:   1    -0.136398731998E+04   -0.13640E+04   -0.23842E+01 22864   0.393E+01    0.854E+00
DAV:   2    -0.136277709597E+04    0.12102E+01   -0.91652E+00 22744   0.231E+01    0.163E+01
DAV:   3    -0.136284124187E+04   -0.64146E-01   -0.14563E+00 24344   0.564E+00    0.151E+01
DAV:   4    -0.136279064988E+04    0.50592E-01   -0.90427E-02 24800   0.161E+00    0.134E+01
DAV:   5    -0.136250961891E+04    0.28103E+00   -0.28634E-01 24984   0.523E+00    0.341E+00
DAV:   6    -0.136247629746E+04    0.33321E-01   -0.40310E-01 24936   0.313E+00    0.599E+00
DAV:   7    -0.136247887253E+04   -0.25751E-02   -0.76519E-02 23512   0.129E+00    0.569E+00
DAV:   8    -0.136247625534E+04    0.26172E-02   -0.12168E-02 25864   0.460E-01    0.482E+00
DAV:   9    -0.136247219373E+04    0.40616E-02   -0.17485E-02 23408   0.805E-01    0.192E+00
DAV:  10    -0.136246476133E+04    0.74324E-02   -0.14837E-02 25208   0.836E-01    0.511E+00
DAV:  11    -0.136245654278E+04    0.82186E-02   -0.12113E-02 24216   0.809E-01    0.157E+00
DAV:  12    -0.136245343776E+04    0.31050E-02   -0.29513E-02 24336   0.117E+00    0.344E+00
DAV:  13    -0.136245207283E+04    0.13649E-02   -0.17301E-02 23816   0.906E-01    0.109E+00
DAV:  14    -0.136245236603E+04   -0.29320E-03   -0.43442E-03 24232   0.235E-01    0.205E+00
DAV:  15    -0.136245135317E+04    0.10129E-02   -0.75909E-04 23600   0.282E-01    0.171E+00
DAV:  16    -0.136245107921E+04    0.27396E-03   -0.11784E-03 23240   0.176E-01    0.128E+00
DAV:  17    -0.136245104791E+04    0.31301E-04   -0.22916E-04 18584   0.781E-02    0.102E+00
DAV:  18    -0.136245089645E+04    0.15146E-03   -0.10765E-03 23064   0.265E-01    0.467E-01
DAV:  19    -0.136245092659E+04   -0.30140E-04   -0.42951E-04 19544   0.780E-02    0.526E-01
DAV:  20    -0.136245093737E+04   -0.10781E-04   -0.42100E-05  9616   0.391E-02
   1 F= -.13624509E+04 E0= -.13624404E+04  d E =-.210304E-01
```

This is critic2's table, with the atoms in order of atomic number. Volumes are in bohr³, each of 0.14818 Å³. The last column has the valence electrons in each basin, and the columns cp, ncp and mult, which label the sites, aren't used. Nor are Pop and Lap, the sums of the whole density and its Laplacian, which the cusps spoil.

```
* Integrated atomic properties
# Integrable properties 1 to 4
# Id   cp   ncp   Name  Z   mult     Volume            Pop             Lap          electrons
  1    1    1      F    9   --   1.10974187E+02  9.65571061E+00  7.27242543E-01  7.72384417E+00
  2    2    2      F    9   --   1.11224124E+02  9.69511491E+00  3.02902995E-01  7.76846357E+00
  3    3    3      F    9   --   1.14539147E+02  9.75687731E+00 -5.04916426E-01  7.74399116E+00
  4    4    4      F    9   --   1.29512921E+02  9.70927012E+00  7.88602787E-01  7.73790046E+00
  5    5    5      F    9   --   9.10010918E+01  9.79762329E+00  8.31110380E-01  7.72412484E+00
  6    6    6      F    9   --   1.20394812E+02  9.73591472E+00 -6.19026981E-01  7.77178755E+00
  7    7    7      F    9   --   1.11976743E+02  9.72763341E+00 -2.81385753E+00  7.76292428E+00
  8    8    8      F    9   --   1.02228941E+02  9.77834599E+00 -4.52265013E+00  7.74870188E+00
  9    9    9      F    9   --   1.11110254E+02  9.77145524E+00 -5.60886738E+00  7.76460748E+00
  10   10   10     F    9   --   1.04405159E+02  9.69023621E+00  1.49572944E+00  7.76086590E+00
  11   11   11     F    9   --   1.00684806E+02  9.89034989E+00 -1.49575514E+00  7.73652144E+00
  12   12   12     F    9   --   1.18485017E+02  9.68849199E+00  2.22120318E+00  7.73286757E+00
  13   13   13     F    9   --   1.08589814E+02  9.83111844E+00  1.32922911E-01  7.77474807E+00
  14   14   14     F    9   --   9.88478177E+01  9.67984417E+00 -3.49285396E-01  7.74158442E+00
  15   15   15     F    9   --   1.46598386E+02  9.77657456E+00  3.78290616E-01  7.74720433E+00
  16   16   16     F    9   --   9.66174460E+01  9.69616887E+00  9.00504809E-01  7.72759370E+00
  17   17   17     F    9   --   9.44953854E+01  9.68438871E+00 -3.90422623E-01  7.74598140E+00
  18   18   18     F    9   --   1.12915382E+02  9.87145796E+00  1.03951113E-01  7.74658401E+00
  19   19   19     F    9   --   1.15922881E+02  9.78330806E+00 -5.36522882E-01  7.76292849E+00
  20   20   20     F    9   --   1.02835194E+02  9.75025539E+00  6.65581871E-01  7.75680644E+00
  21   21   21     F    9   --   1.28078879E+02  9.71339155E+00  4.56227033E-01  7.76704907E+00
  22   22   22     F    9   --   1.29624313E+02  9.76304297E+00 -3.92647026E-01  7.77048095E+00
  23   23   23     F    9   --   1.07551598E+02  9.78903084E+00  1.07356003E+00  7.76665580E+00
  24   24   24     F    9   --   1.17027811E+02  9.78256506E+00  6.57118180E-01  7.79369570E+00
  25   25   25     F    9   --   9.21983615E+01  9.64906471E+00  4.09842642E+00  7.71957526E+00
  26   26   26     F    9   --   1.04381660E+02  9.72132295E+00  1.68428422E-03  7.76235759E+00
  27   27   27     F    9   --   9.53973013E+01  9.74795057E+00  5.92632974E-01  7.74069418E+00
  28   28   28     F    9   --   1.14648125E+02  9.76366711E+00  1.77108465E-01  7.76375941E+00
  29   29   29     F    9   --   1.16378819E+02  9.74881555E+00  9.73418712E-01  7.74995672E+00
  30   30   30     F    9   --   1.11863550E+02  9.71091368E+00  2.01681942E+00  7.75927330E+00
  31   31   31     F    9   --   1.16838262E+02  9.76105443E+00  5.05405773E-02  7.75700061E+00
  32   32   32     F    9   --   1.08294265E+02  9.89149979E+00 -1.01280515E+00  7.76246840E+00
  33   33   33     K    19  --   1.32504536E+02  1.77068342E+01  8.37795816E-01  8.11832647E+00
  34   34   34     K    19  --   1.39639568E+02  1.73969287E+01  5.09036874E-01  8.11815341E+00
  35   35   35     K    19  --   1.30554905E+02  1.97831469E+01 -6.92315378E+00  8.11108922E+00
  36   36   36     K    19  --   1.41035484E+02  1.80868480E+01  1.62044077E+00  8.10323137E+00
  37   37   37     K    19  --   1.20967641E+02  1.92150158E+01 -1.47904779E-01  8.12211522E+00
  38   38   38     K    19  --   1.32784719E+02  1.84645083E+01  1.46616587E+00  8.11219357E+00
  39   39   39     Rb   37  --   1.94729514E+02  3.67584675E+01  5.54142401E-01  8.09034543E+00
  40   40   40     Rb   37  --   1.87028177E+02  3.48397803E+01 -1.05307869E+00  8.09296401E+00
  41   41   41     Rb   37  --   1.67114865E+02  3.45331126E+01  1.90276589E+00  8.10234300E+00
  42   42   42     Rb   37  --   1.82035446E+02  3.86076552E+01  1.16999456E+00  8.09231002E+00
  43   43   43     Rb   37  --   1.75286771E+02  3.48484618E+01  2.80855305E-01  8.09624182E+00
  44   44   44     Rb   37  --   1.85122967E+02  3.53250463E+01  7.54198119E-02  8.09644630E+00
  45   45   45     Au   79  --   1.39666843E+02  8.32345684E+01  1.15878059E+01  1.88842940E+01
  46   46   46     Au   79  --   1.63635247E+02  7.30058533E+01 -1.20821034E-01  1.90598812E+01
  47   47   47     Au   79  --   1.38008207E+02  7.60565864E+01  5.34554360E+00  1.90493672E+01
  48   48   48     Au   79  --   1.37314777E+02  7.27690704E+01 -5.17253562E+00  1.90144281E+01
  49   49   49     Au   79  --   1.45189475E+02  7.32038464E+01 -2.89240703E-01  1.90279416E+01
  50   50   50     Au   79  --   1.37710348E+02  8.41146154E+01 -1.36073651E+00  1.90732104E+01
  51   51   51     Au   79  --   1.39228379E+02  9.09212696E+01  1.81516878E+00  1.90607264E+01
  52   52   52     Hg   80  --   1.43706981E+02  7.39162802E+01  2.05585972E+00  1.91827576E+01
  53   53   53     Hg   80  --   1.53112846E+02  8.63096106E+01 -5.07297209E+00  1.92621768E+01
  54   54   54     Hg   80  --   1.28493348E+02  7.46208680E+01  1.01853622E+00  1.91463867E+01
  55   55   55     Hg   80  --   1.42342703E+02  7.58001320E+01  9.86911864E-01  1.92773623E+01
  56   56   56     Hg   80  --   1.38933844E+02  7.50256776E+01 -7.25179932E+00  1.92979784E+01
  57   57   57     Hg   80  --   1.44452602E+02  7.45784070E+01 -7.00118943E-03  1.92746578E+01
  58   58   58     Hg   80  --   1.34253959E+02  8.08137573E+01 -7.37877572E-02  1.92192812E+01
  59   59   59     Tl   81  --   1.76925663E+02  7.62451314E+01 -6.78332754E+00  1.40865778E+01
  60   60   60     Tl   81  --   1.03603250E+02  9.05018812E+01 -1.41944723E+00  1.31305322E+01
  61   61   61     Tl   81  --   1.06152274E+02  7.58971023E+01 -1.95887822E-01  1.31237876E+01
  62   62   62     Tl   81  --   1.53614830E+02  7.62580092E+01  4.69021864E+00  1.38515884E+01
  63   63   63     Tl   81  --   1.44716038E+02  7.51166311E+01  8.79944764E-01  1.39484105E+01
  64   64   64     Tl   81  --   1.36048602E+02  7.37401042E+01 -1.32373485E+00  1.36799001E+01
------------------------------------------------------------------------------------------------
  Sum                            8.24155726E+03  2.19970767E+03 -2.87858626E-11  6.95000004E+02
```

critic2 took 11.8 s, reading the grids included, with 16 threads (Intel(R) Xeon(R) Processor).

The basins hold 695.000 of the cell's 695 valence electrons, and fill 1221.27 of its 1221.27 Å³. An atom's charge is the valence count that the calculation gives it, less the electrons N in its basin. Its radius is that of a sphere of the basin's volume.

| Site | Atoms | Fractional position | Valence | N | Charge (e) | Volume (Å³) | Radius (Å) |
| --- | --- | --- | --- | --- | --- | --- | --- |
| K1 | 1 | 0.843 0.497 0.144 | 9 | 8.118 | +0.882 | 19.64 | 1.67 |
| K2 | 1 | 0.424 0.120 0.427 | 9 | 8.118 | +0.882 | 20.69 | 1.70 |
| K3 | 1 | 0.890 0.746 0.593 | 9 | 8.111 | +0.889 | 19.35 | 1.67 |
| K4 | 1 | 0.343 0.914 0.577 | 9 | 8.103 | +0.897 | 20.90 | 1.71 |
| K5 | 1 | 0.591 0.792 0.965 | 9 | 8.122 | +0.878 | 17.93 | 1.62 |
| K6 | 1 | 0.853 0.994 0.467 | 9 | 8.112 | +0.888 | 19.68 | 1.67 |
| Rb1 | 1 | 0.938 0.327 0.363 | 9 | 8.090 | +0.910 | 28.86 | 1.90 |
| Rb2 | 1 | 0.345 0.740 0.288 | 9 | 8.093 | +0.907 | 27.71 | 1.88 |
| Rb3 | 1 | 0.134 0.757 0.037 | 9 | 8.102 | +0.898 | 24.76 | 1.81 |
| Rb4 | 1 | 0.408 0.536 0.459 | 9 | 8.092 | +0.908 | 26.97 | 1.86 |
| Rb5 | 1 | 0.332 0.385 0.210 | 9 | 8.096 | +0.904 | 25.97 | 1.84 |
| Rb6 | 1 | 0.813 0.865 0.202 | 9 | 8.096 | +0.904 | 27.43 | 1.87 |
| Tl1 | 1 | 0.633 0.120 0.064 | 15 | 14.087 | +0.913 | 26.22 | 1.84 |
| Tl2 | 1 | 0.871 0.660 0.365 | 15 | 13.130 | +1.870 | 15.35 | 1.54 |
| Tl3 | 1 | 0.396 0.057 0.212 | 15 | 13.124 | +1.876 | 15.73 | 1.55 |
| Tl4 | 1 | 0.529 0.720 0.733 | 15 | 13.852 | +1.148 | 22.76 | 1.76 |
| Tl5 | 1 | 0.203 0.409 0.991 | 15 | 13.948 | +1.052 | 21.44 | 1.72 |
| Tl6 | 1 | 0.838 0.373 0.574 | 15 | 13.680 | +1.320 | 20.16 | 1.69 |
| Hg1 | 1 | 0.045 0.926 0.830 | 20 | 19.183 | +0.817 | 21.30 | 1.72 |
| Hg2 | 1 | 0.038 0.092 0.979 | 20 | 19.262 | +0.738 | 22.69 | 1.76 |
| Hg3 | 1 | 0.352 0.276 0.618 | 20 | 19.146 | +0.854 | 19.04 | 1.66 |
| Hg4 | 1 | 0.484 0.042 0.809 | 20 | 19.277 | +0.723 | 21.09 | 1.71 |
| Hg5 | 1 | 0.673 0.496 0.932 | 20 | 19.298 | +0.702 | 20.59 | 1.70 |
| Hg6 | 1 | 0.063 0.596 0.809 | 20 | 19.275 | +0.725 | 21.41 | 1.72 |
| Hg7 | 1 | 0.862 0.116 0.701 | 20 | 19.219 | +0.781 | 19.89 | 1.68 |
| Au1 | 1 | 0.590 0.255 0.945 | 19 | 18.884 | +0.116 | 20.70 | 1.70 |
| Au2 | 1 | 0.375 0.510 0.746 | 19 | 19.060 | -0.060 | 24.25 | 1.80 |
| Au3 | 1 | 0.082 0.337 0.735 | 19 | 19.049 | -0.049 | 20.45 | 1.70 |
| Au4 | 1 | 0.457 0.287 0.789 | 19 | 19.014 | -0.014 | 20.35 | 1.69 |
| Au5 | 1 | 0.716 0.415 0.722 | 19 | 19.028 | -0.028 | 21.51 | 1.73 |
| Au6 | 1 | 0.862 0.303 0.853 | 19 | 19.073 | -0.073 | 20.41 | 1.70 |
| Au7 | 1 | 0.181 0.173 0.857 | 19 | 19.061 | -0.061 | 20.63 | 1.70 |
| F1 | 1 | 0.134 0.385 0.542 | 7 | 7.724 | -0.724 | 16.44 | 1.58 |
| F2 | 1 | 0.776 0.652 0.054 | 7 | 7.769 | -0.769 | 16.48 | 1.58 |
| F3 | 1 | 0.191 0.905 0.203 | 7 | 7.744 | -0.744 | 16.97 | 1.59 |
| F4 | 1 | 0.667 0.174 0.217 | 7 | 7.738 | -0.738 | 19.19 | 1.66 |
| F5 | 1 | 0.663 0.956 0.712 | 7 | 7.724 | -0.724 | 13.48 | 1.48 |
| F6 | 1 | 0.187 0.553 0.112 | 7 | 7.772 | -0.772 | 17.84 | 1.62 |
| F7 | 1 | 0.791 0.212 0.459 | 7 | 7.763 | -0.763 | 16.59 | 1.58 |
| F8 | 1 | 0.222 0.789 0.891 | 7 | 7.749 | -0.749 | 15.15 | 1.53 |
| F9 | 1 | 0.521 0.723 0.603 | 7 | 7.765 | -0.765 | 16.46 | 1.58 |
| F10 | 1 | 0.365 0.571 0.955 | 7 | 7.761 | -0.761 | 15.47 | 1.55 |
| F11 | 1 | 0.271 0.859 0.729 | 7 | 7.737 | -0.737 | 14.92 | 1.53 |
| F12 | 1 | 0.103 0.700 0.477 | 7 | 7.733 | -0.733 | 17.56 | 1.61 |
| F13 | 1 | 0.619 0.106 0.583 | 7 | 7.775 | -0.775 | 16.09 | 1.57 |
| F14 | 1 | 0.496 0.342 0.523 | 7 | 7.742 | -0.742 | 14.65 | 1.52 |
| F15 | 1 | 0.278 0.203 0.297 | 7 | 7.747 | -0.747 | 21.72 | 1.73 |
| F16 | 1 | 0.283 0.137 0.110 | 7 | 7.728 | -0.728 | 14.32 | 1.51 |
| F17 | 1 | 0.835 0.650 0.889 | 7 | 7.746 | -0.746 | 14.00 | 1.50 |
| F18 | 1 | 0.201 0.105 0.523 | 7 | 7.747 | -0.747 | 16.73 | 1.59 |
| F19 | 1 | 0.897 0.976 0.049 | 7 | 7.763 | -0.763 | 17.18 | 1.60 |
| F20 | 1 | 0.497 0.375 0.072 | 7 | 7.757 | -0.757 | 15.24 | 1.54 |
| F21 | 1 | 0.662 0.762 0.434 | 7 | 7.767 | -0.767 | 18.98 | 1.65 |
| F22 | 1 | 0.020 0.831 0.355 | 7 | 7.771 | -0.771 | 19.21 | 1.66 |
| F23 | 1 | 0.967 0.279 0.063 | 7 | 7.767 | -0.767 | 15.94 | 1.56 |
| F24 | 1 | 0.078 0.536 0.301 | 7 | 7.794 | -0.794 | 17.34 | 1.61 |
| F25 | 1 | 0.886 0.745 0.745 | 7 | 7.720 | -0.720 | 13.66 | 1.48 |
| F26 | 1 | 0.492 0.930 0.102 | 7 | 7.762 | -0.762 | 15.47 | 1.55 |
| F27 | 1 | 0.652 0.895 0.855 | 7 | 7.741 | -0.741 | 14.14 | 1.50 |
| F28 | 1 | 0.689 0.664 0.244 | 7 | 7.764 | -0.764 | 16.99 | 1.59 |
| F29 | 1 | 0.668 0.492 0.331 | 7 | 7.750 | -0.750 | 17.25 | 1.60 |
| F30 | 1 | 0.805 0.512 0.506 | 7 | 7.759 | -0.759 | 16.58 | 1.58 |
| F31 | 1 | 0.571 0.982 0.306 | 7 | 7.757 | -0.757 | 17.31 | 1.60 |
| F32 | 1 | 0.998 0.974 0.616 | 7 | 7.763 | -0.763 | 16.05 | 1.56 |

For an error bar the charges were found again in r²SCAN with lighter settings: 500 eV, a 4×2×2 mesh, a grid of 90×144×200 points and no rVV10.

```
* Integrated atomic properties
# Integrable properties 1 to 4
# Id   cp   ncp   Name  Z   mult     Volume            Pop             Lap          electrons
  1    1    1      F    9   --   1.10969243E+02  9.66580159E+00  9.06606713E-01  7.72744003E+00
  2    2    2      F    9   --   1.11152990E+02  9.95538279E+00  5.44532660E-01  7.76813175E+00
  3    3    3      F    9   --   1.14605205E+02  9.67877297E+00 -2.36241204E-01  7.74464462E+00
  4    4    4      F    9   --   1.29316991E+02  9.72313041E+00  2.09050299E+00  7.73926245E+00
  5    5    5      F    9   --   9.10258821E+01  9.62135580E+00  7.28502275E-01  7.72596010E+00
  6    6    6      F    9   --   1.20052885E+02  9.68441852E+00 -1.00884407E+00  7.77202929E+00
  7    7    7      F    9   --   1.11891253E+02  9.69914842E+00 -3.32048079E-01  7.76368832E+00
  8    8    8      F    9   --   1.02179661E+02  9.72302478E+00  1.27859520E+00  7.75040115E+00
  9    9    9      F    9   --   1.10205056E+02  9.72008335E+00  5.64313586E+00  7.76295495E+00
  10   10   10     F    9   --   1.04679476E+02  1.00110207E+01 -3.64115940E-01  7.76354536E+00
  11   11   11     F    9   --   1.00848975E+02  9.66130361E+00  3.14763497E+00  7.73900569E+00
  12   12   12     F    9   --   1.18052090E+02  9.67163514E+00  2.12691944E-01  7.73143557E+00
  13   13   13     F    9   --   1.08426864E+02  9.68299482E+00 -2.12028366E-01  7.77529940E+00
  14   14   14     F    9   --   9.87380314E+01  9.64958436E+00 -3.64598263E+00  7.74319915E+00
  15   15   15     F    9   --   1.46175385E+02  9.70262895E+00 -7.59333574E-01  7.74720687E+00
  16   16   16     F    9   --   9.65874728E+01  9.69616996E+00  3.35801393E+00  7.72856141E+00
  17   17   17     F    9   --   9.44448794E+01  9.76337138E+00  2.01766567E+00  7.74776552E+00
  18   18   18     F    9   --   1.13280589E+02  9.72426394E+00 -5.08295059E-01  7.74823253E+00
  19   19   19     F    9   --   1.16346687E+02  9.72347479E+00 -1.02052932E+00  7.76582246E+00
  20   20   20     F    9   --   1.02836807E+02  9.70752643E+00 -2.96074075E-01  7.75759087E+00
  21   21   21     F    9   --   1.27690633E+02  9.75841285E+00 -8.35085332E-01  7.76648662E+00
  22   22   22     F    9   --   1.28782986E+02  9.79796090E+00  3.38786446E-01  7.77086257E+00
  23   23   23     F    9   --   1.07560187E+02  9.75113668E+00 -1.03730926E-01  7.76735479E+00
  24   24   24     F    9   --   1.16798662E+02  9.97190671E+00 -6.17572298E-01  7.79349112E+00
  25   25   25     F    9   --   9.21088251E+01  9.80748609E+00  9.29073705E-01  7.72135814E+00
  26   26   26     F    9   --   1.04171517E+02  9.70150699E+00 -1.93695833E-01  7.76231957E+00
  27   27   27     F    9   --   9.52633657E+01  9.83074376E+00  1.01104268E+00  7.74176408E+00
  28   28   28     F    9   --   1.14390193E+02  9.73601576E+00  4.65544542E-01  7.76224607E+00
  29   29   29     F    9   --   1.16225190E+02  9.87846218E+00 -9.32493014E-01  7.75021159E+00
  30   30   30     F    9   --   1.12391898E+02  9.66059403E+00  3.51879309E-01  7.76076230E+00
  31   31   31     F    9   --   1.16363328E+02  9.68862456E+00  1.16013000E-01  7.75615134E+00
  32   32   32     F    9   --   1.08199805E+02  9.79827490E+00 -3.85081258E+00  7.76351083E+00
  33   33   33     K    19  --   1.32455251E+02  1.79493275E+01 -3.52057907E-01  8.11847110E+00
  34   34   34     K    19  --   1.39224382E+02  1.78158705E+01  5.63661209E-01  8.11828597E+00
  35   35   35     K    19  --   1.30505145E+02  1.73179143E+01 -1.19218250E+00  8.11114157E+00
  36   36   36     K    19  --   1.41559096E+02  1.74465970E+01  9.01019616E-02  8.10377551E+00
  37   37   37     K    19  --   1.21161517E+02  2.06893517E+01 -3.38929583E+00  8.12307876E+00
  38   38   38     K    19  --   1.32899044E+02  1.74530238E+01  8.44066063E-01  8.11270022E+00
  39   39   39     Rb   37  --   1.94837361E+02  3.44483413E+01  5.13569788E-01  8.09085766E+00
  40   40   40     Rb   37  --   1.87824400E+02  3.45750467E+01 -1.46312751E-01  8.09314823E+00
  41   41   41     Rb   37  --   1.67322267E+02  3.46839494E+01 -1.68589973E+00  8.10360501E+00
  42   42   42     Rb   37  --   1.82638026E+02  3.49452393E+01  3.52308746E-01  8.09279200E+00
  43   43   43     Rb   37  --   1.75453961E+02  3.47875753E+01  1.49436535E+00  8.09659118E+00
  44   44   44     Rb   37  --   1.85130388E+02  3.45085776E+01  5.32302807E-01  8.09680663E+00
  45   45   45     Au   79  --   1.39098499E+02  8.44825521E+01 -4.73899434E+00  1.88780942E+01
  46   46   46     Au   79  --   1.63786013E+02  7.25316737E+01  3.72391881E+00  1.90598506E+01
  47   47   47     Au   79  --   1.38618783E+02  7.27587354E+01  3.42111394E-02  1.90538933E+01
  48   48   48     Au   79  --   1.37060116E+02  7.69753717E+01 -6.21728855E+00  1.90101597E+01
  49   49   49     Au   79  --   1.45277832E+02  7.18038886E+01 -2.45544508E+00  1.90283972E+01
  50   50   50     Au   79  --   1.37808047E+02  7.25966421E+01 -3.72209782E-01  1.90732821E+01
  51   51   51     Au   79  --   1.39731123E+02  7.47236386E+01  4.47859641E-01  1.90652061E+01
  52   52   52     Hg   80  --   1.44143769E+02  8.03835952E+01  1.93678255E+00  1.91824572E+01
  53   53   53     Hg   80  --   1.52435092E+02  7.25511771E+01  4.91858397E-01  1.92552373E+01
  54   54   54     Hg   80  --   1.27813062E+02  7.68836521E+01  1.56857498E+00  1.91366267E+01
  55   55   55     Hg   80  --   1.42935457E+02  7.52219754E+01  7.96260501E+00  1.92780071E+01
  56   56   56     Hg   80  --   1.38975140E+02  7.21767793E+01  4.56321320E+00  1.92959831E+01
  57   57   57     Hg   80  --   1.45099713E+02  7.87298701E+01 -1.57732051E+00  1.92748725E+01
  58   58   58     Hg   80  --   1.34105133E+02  7.25412794E+01  5.68133408E-01  1.92144876E+01
  59   59   59     Tl   81  --   1.76738736E+02  8.23102122E+01 -6.17145558E+00  1.40857699E+01
  60   60   60     Tl   81  --   1.03698527E+02  8.12788116E+01 -1.44747715E+00  1.31285817E+01
  61   61   61     Tl   81  --   1.05952925E+02  7.24543735E+01 -6.80155982E-02  1.31203972E+01
  62   62   62     Tl   81  --   1.53971320E+02  7.37395264E+01 -4.90721404E+00  1.38526758E+01
  63   63   63     Tl   81  --   1.44692921E+02  7.92837953E+01 -5.21428567E-01  1.39474986E+01
  64   64   64     Tl   81  --   1.35233055E+02  7.47452462E+01  1.36429343E+00  1.36781029E+01
  65    --   --    ??   --  --   1.25412316E-01  1.70095021E-04 -3.03379586E-02  1.70018330E-04
  66    --   --    ??   --  --   1.15591182E+00  2.25501517E-04  1.15967766E-01  2.22563399E-04
  67    --   --    ??   --  --   3.26824916E-01  7.26062844E-05 -1.18197970E-01  7.18728434E-05
------------------------------------------------------------------------------------------------
  Sum                            8.24155726E+03  2.14664030E+03 -1.90952809E-12  6.94999996E+02
```

critic2 took 7.3 s, reading the grids included, with 16 threads (AMD EPYC).

The error bar is the size of the change in each element's mean. It covers the settings, but neither the functional nor the choice of how to divide space.

| Element | First run (e) | Lighter settings (e) | ± |
| --- | --- | --- | --- |
| Rb | +0.905 | +0.904 | 0.001 |
| K | +0.886 | +0.885 | 0.000 |
| Tl | +1.363 | +1.364 | 0.001 |
| Hg | +0.763 | +0.766 | 0.003 |
| Au | -0.024 | -0.024 | 0.000 |
| F | -0.753 | -0.754 | 0.001 |

Hirshfeld's rule divides space otherwise. It shares the density at each point among the atoms in proportion to their free, neutral densities, and usually gives smaller charges. Here it was applied to the smooth valence density of the first run.

```
* Integrated atomic properties
# Integrable properties 1 to 4
# Id   cp   ncp   Name  Z   mult     Volume            Pop             Lap          electrons
  1    1    1      F    9   --   7.14753207E+01  9.22125680E+00 -1.78654050E+00  7.28669575E+00
  2    2    2      F    9   --   7.14344937E+01  9.25613228E+00 -1.81114134E+00  7.32914618E+00
  3    3    3      F    9   --   7.02529478E+01  9.30031685E+00 -1.91750207E+00  7.28384061E+00
  4    4    4      F    9   --   7.38129783E+01  9.23795710E+00 -1.93828606E+00  7.26292868E+00
  5    5    5      F    9   --   6.39976830E+01  9.35510809E+00 -1.82713991E+00  7.28102028E+00
  6    6    6      F    9   --   7.39052531E+01  9.27714537E+00 -1.87130202E+00  7.31061047E+00
  7    7    7      F    9   --   7.04733988E+01  9.28587864E+00 -1.83401526E+00  7.31824842E+00
  8    8    8      F    9   --   6.93508206E+01  9.35236427E+00 -1.75591200E+00  7.32223312E+00
  9    9    9      F    9   --   7.11123843E+01  9.33373460E+00 -1.80997493E+00  7.32398300E+00
  10   10   10     F    9   --   6.90958358E+01  9.24697267E+00 -1.80287235E+00  7.31617014E+00
  11   11   11     F    9   --   6.79411274E+01  9.44464557E+00 -1.84014078E+00  7.28953213E+00
  12   12   12     F    9   --   7.27269426E+01  9.22974080E+00 -1.88869161E+00  7.27100823E+00
  13   13   13     F    9   --   7.09235692E+01  9.39636514E+00 -1.75796300E+00  7.33972970E+00
  14   14   14     F    9   --   6.57255735E+01  9.23573265E+00 -1.85856876E+00  7.29535324E+00
  15   15   15     F    9   --   7.86605534E+01  9.31890974E+00 -1.85475964E+00  7.28642073E+00
  16   16   16     F    9   --   6.50634569E+01  9.23889264E+00 -1.91869805E+00  7.26710062E+00
  17   17   17     F    9   --   6.62456605E+01  9.25134598E+00 -1.78364000E+00  7.31249320E+00
  18   18   18     F    9   --   7.17418547E+01  9.44736367E+00 -1.75481794E+00  7.32199786E+00
  19   19   19     F    9   --   7.34280464E+01  9.33641593E+00 -1.80487817E+00  7.31497271E+00
  20   20   20     F    9   --   6.75356243E+01  9.30079806E+00 -1.86136365E+00  7.30533564E+00
  21   21   21     F    9   --   7.44417087E+01  9.23306865E+00 -1.94403295E+00  7.28419386E+00
  22   22   22     F    9   --   7.42569935E+01  9.29562916E+00 -1.90351382E+00  7.30067937E+00
  23   23   23     F    9   --   6.99210654E+01  9.35120741E+00 -1.77914340E+00  7.32817716E+00
  24   24   24     F    9   --   7.20985350E+01  9.30140163E+00 -1.95979503E+00  7.31055197E+00
  25   25   25     F    9   --   6.35670814E+01  9.19884010E+00 -1.88157675E+00  7.26778373E+00
  26   26   26     F    9   --   6.72316151E+01  9.24992803E+00 -1.96194946E+00  7.28811500E+00
  27   27   27     F    9   --   6.67753411E+01  9.31877812E+00 -1.76841673E+00  7.30988893E+00
  28   28   28     F    9   --   7.08196379E+01  9.30326651E+00 -1.91166799E+00  7.30062547E+00
  29   29   29     F    9   --   7.22508776E+01  9.29197580E+00 -1.88764181E+00  7.29022608E+00
  30   30   30     F    9   --   7.14845041E+01  9.26354334E+00 -1.82647342E+00  7.30883921E+00
  31   31   31     F    9   --   7.18540477E+01  9.29574679E+00 -1.91967428E+00  7.28903049E+00
  32   32   32     F    9   --   7.22272151E+01  9.47257113E+00 -1.71330994E+00  7.34312552E+00
  33   33   33     K    19  --   2.01611016E+02  1.83317336E+01  2.50167224E+00  8.73479692E+00
  34   34   34     K    19  --   2.12413274E+02  1.79799291E+01  2.46294436E+00  8.69507202E+00
  35   35   35     K    19  --   2.04996282E+02  2.04377290E+01  2.72762639E+00  8.75906606E+00
  36   36   36     K    19  --   2.10946740E+02  1.87147307E+01  2.61032751E+00  8.72667962E+00
  37   37   37     K    19  --   1.87444992E+02  1.99038689E+01  2.75805640E+00  8.80201220E+00
  38   38   38     K    19  --   2.08715883E+02  1.90662728E+01  2.52503781E+00  8.70926879E+00
  39   39   39     Rb   37  --   2.71344869E+02  3.72945422E+01  2.37494598E+00  8.62303713E+00
  40   40   40     Rb   37  --   2.50918897E+02  3.53571000E+01  2.29712536E+00  8.60787012E+00
  41   41   41     Rb   37  --   2.32022539E+02  3.51635948E+01  2.75214162E+00  8.72959266E+00
  42   42   42     Rb   37  --   2.53206744E+02  3.91744811E+01  2.49105568E+00  8.65654874E+00
  43   43   43     Rb   37  --   2.46329841E+02  3.54212056E+01  2.51065572E+00  8.66487493E+00
  44   44   44     Rb   37  --   2.54242164E+02  3.58735572E+01  2.46614280E+00  8.64242325E+00
  45   45   45     Au   79  --   1.40741815E+02  8.32292251E+01  7.92731081E-02  1.88785891E+01
  46   46   46     Au   79  --   1.50843749E+02  7.28714042E+01 -3.35583868E-01  1.89229006E+01
  47   47   47     Au   79  --   1.32727924E+02  7.59568905E+01 -2.45513258E-01  1.89496940E+01
  48   48   48     Au   79  --   1.32135271E+02  7.27130318E+01 -1.35978711E-01  1.89592793E+01
  49   49   49     Au   79  --   1.38583244E+02  7.31010443E+01 -2.48087712E-01  1.89230674E+01
  50   50   50     Au   79  --   1.32922429E+02  8.40149214E+01 -2.33576591E-01  1.89728181E+01
  51   51   51     Au   79  --   1.34813330E+02  9.08204522E+01 -2.45768688E-01  1.89597075E+01
  52   52   52     Hg   80  --   1.65494938E+02  7.43032284E+01  1.51613741E+00  1.95712725E+01
  53   53   53     Hg   80  --   1.69379676E+02  8.66350515E+01  1.25957518E+00  1.95887138E+01
  54   54   54     Hg   80  --   1.51945298E+02  7.50554673E+01  1.55694686E+00  1.95831455E+01
  55   55   55     Hg   80  --   1.58992394E+02  7.61743136E+01  1.38572725E+00  1.96524389E+01
  56   56   56     Hg   80  --   1.54484483E+02  7.53470469E+01  1.19545967E+00  1.96215636E+01
  57   57   57     Hg   80  --   1.62388252E+02  7.49325233E+01  1.34357534E+00  1.96301407E+01
  58   58   58     Hg   80  --   1.57392224E+02  8.12282801E+01  1.50778359E+00  1.96355917E+01
  59   59   59     Tl   81  --   2.18876118E+02  7.67736888E+01  2.28888773E+00  1.46255756E+01
  60   60   60     Tl   81  --   1.80432104E+02  9.16697495E+01  4.40495120E+00  1.43279656E+01
  61   61   61     Tl   81  --   1.90052140E+02  7.70749074E+01  4.48304394E+00  1.43280516E+01
  62   62   62     Tl   81  --   2.02170539E+02  7.70056513E+01  3.05894868E+00  1.46147505E+01
  63   63   63     Tl   81  --   1.90349426E+02  7.58219780E+01  2.69546117E+00  1.46672141E+01
  64   64   64     Tl   81  --   1.90806517E+02  7.46170327E+01  3.32640944E+00  1.45762241E+01
------------------------------------------------------------------------------------------------
  Sum                            8.24155726E+03  2.19970767E+03 -2.26287611E-09  6.95000004E+02
```

critic2 took 29.2 s, reading the grids included, with 16 threads (Intel(R) Xeon(R) Processor).

| Element | Valence | Mean N | Hirshfeld charge (e) | Bader charge (e) |
| --- | --- | --- | --- | --- |
| Rb | 9 | 8.654 | +0.346 | +0.905 |
| K | 9 | 8.738 | +0.262 | +0.886 |
| Tl | 15 | 14.523 | +0.477 | +1.363 |
| Hg | 20 | 19.612 | +0.388 | +0.763 |
| Au | 19 | 18.938 | +0.062 | -0.024 |
| F | 7 | 7.302 | -0.302 | -0.753 |

The nominal charges are oxidation states that were assumed with the composition, and not calculated, so they need not be this structure's. Against them the mean Bader charges are Rb +0.90 for +1 (90%), K +0.89 for +1 (89%), Tl +1.36 for +1 (136%), Hg +0.76 for +1 (76%), Au -0.02 for +1 (the opposite sign) and F -0.75 for -1 (75%).

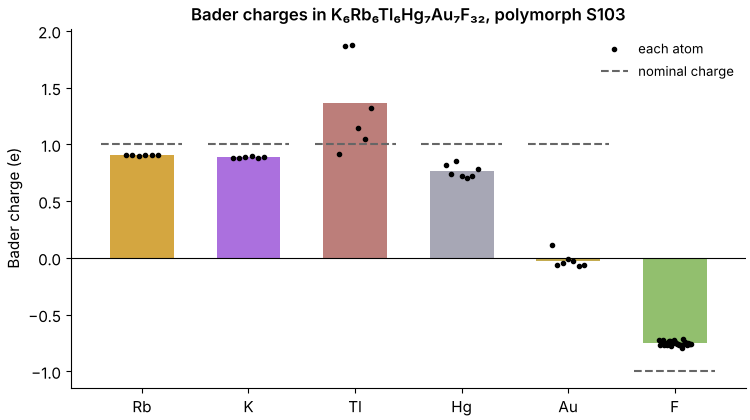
The Bader charge of each atom (dots) and each element's mean (bars), with the assumed nominal charges (dashed).

Neighbours are pairs with no third atom in the sphere that they span, and within 1.2 times either atom's nearest distance, with each distance scaled by the two covalent radii. A contact with under a fifth of the density of the densest one between the same elements is left out, as is one whose line dips twice. Along each pair's straight line the density of all electrons was interpolated, and its least value found. That lies close to the bond critical point of an unbent bond. It is low where closed shells touch, and higher where electrons are shared. Its place divides the distance into two radii.

| Pair | Distance (Å) | In the cell | Least density (e/Å³) | First radius (Å) | Second radius (Å) |
| --- | --- | --- | --- | --- | --- |
| Tl3–F3 | 2.127 | 1 | 0.597 | 1.15 | 0.98 |
| Tl2–F12 | 2.138 | 1 | 0.584 | 1.15 | 0.98 |
| Tl3–F15 | 2.156 | 1 | 0.562 | 1.16 | 0.99 |
| Tl2–F29 | 2.163 | 1 | 0.549 | 1.17 | 0.99 |
| Tl6–F30 | 2.175 | 1 | 0.530 | 1.17 | 1.00 |
| Tl3–F31 | 2.185 | 1 | 0.524 | 1.18 | 1.01 |
| Tl2–F28 | 2.186 | 1 | 0.520 | 1.18 | 1.01 |
| Tl6–F7 | 2.192 | 1 | 0.509 | 1.18 | 1.01 |
| Tl2–F21 | 2.194 | 1 | 0.513 | 1.18 | 1.01 |
| Tl3–F16 | 2.195 | 1 | 0.505 | 1.19 | 1.01 |
| Tl4–F9 | 2.196 | 1 | 0.504 | 1.19 | 1.01 |
| Tl2–F22 | 2.202 | 1 | 0.502 | 1.19 | 1.01 |
| Tl3–F4 | 2.208 | 1 | 0.494 | 1.19 | 1.02 |
| Tl3–F26 | 2.222 | 1 | 0.477 | 1.20 | 1.02 |
| Tl5–F6 | 2.224 | 1 | 0.476 | 1.20 | 1.02 |
| Tl6–F1 | 2.232 | 1 | 0.466 | 1.21 | 1.03 |
| Tl2–F24 | 2.256 | 1 | 0.441 | 1.22 | 1.04 |
| Tl6–F14 | 2.319 | 1 | 0.377 | 1.25 | 1.07 |
| Tl5–F20 | 2.321 | 1 | 0.376 | 1.25 | 1.07 |
| Tl4–F27 | 2.363 | 1 | 0.341 | 1.28 | 1.09 |
| Tl5–F10 | 2.381 | 1 | 0.330 | 1.29 | 1.10 |
| Tl4–F11 | 2.431 | 1 | 0.290 | 1.31 | 1.12 |
| Tl1–F4 | 2.436 | 1 | 0.292 | 1.32 | 1.12 |
| Tl1–F19 | 2.495 | 1 | 0.260 | 1.35 | 1.15 |
| Hg1–Hg2 | 2.676 | 1 | 0.420 | 1.34 | 1.34 |
| Hg3–F18 | 2.165 | 1 | 0.535 | 1.17 | 1.00 |
| Hg7–F32 | 2.197 | 1 | 0.495 | 1.19 | 1.01 |
| Hg1–F25 | 2.203 | 1 | 0.482 | 1.19 | 1.01 |
| Hg5–F2 | 2.234 | 1 | 0.458 | 1.21 | 1.03 |
| Hg4–F5 | 2.267 | 1 | 0.420 | 1.22 | 1.04 |
| Hg6–F17 | 2.273 | 1 | 0.410 | 1.23 | 1.05 |
| Hg7–F5 | 2.284 | 1 | 0.399 | 1.23 | 1.05 |
| Hg4–F27 | 2.288 | 1 | 0.400 | 1.24 | 1.05 |
| Hg2–F23 | 2.293 | 1 | 0.396 | 1.24 | 1.05 |
| Hg2–F19 | 2.300 | 1 | 0.392 | 1.24 | 1.06 |
| Hg7–F13 | 2.300 | 1 | 0.392 | 1.24 | 1.06 |
| Hg3–F14 | 2.328 | 1 | 0.364 | 1.26 | 1.07 |
| Hg4–F11 | 2.350 | 1 | 0.351 | 1.27 | 1.08 |
| Hg1–F11 | 2.522 | 1 | 0.234 | 1.36 | 1.16 |
| Au2–Au3 | 2.686 | 1 | 0.416 | 1.34 | 1.34 |
| Au2–Au5 | 2.695 | 1 | 0.401 | 1.35 | 1.35 |
| Au6–Au7 | 2.698 | 1 | 0.402 | 1.35 | 1.35 |
| Au3–Au5 | 2.703 | 1 | 0.398 | 1.35 | 1.35 |
| Au3–Au4 | 2.716 | 1 | 0.388 | 1.36 | 1.36 |
| Au1–Au4 | 2.731 | 1 | 0.376 | 1.37 | 1.37 |
| Au4–Au6 | 2.771 | 1 | 0.347 | 1.39 | 1.39 |
| Au1–Au6 | 2.794 | 1 | 0.332 | 1.40 | 1.40 |
| Au3–Au6 | 2.835 | 1 | 0.309 | 1.42 | 1.42 |
| Au4–Au5 | 2.848 | 1 | 0.304 | 1.42 | 1.42 |
| Au4–Au7 | 2.851 | 1 | 0.305 | 1.43 | 1.43 |
| Au2–Au4 | 2.858 | 1 | 0.301 | 1.43 | 1.43 |
| Au5–Au6 | 2.888 | 1 | 0.275 | 1.44 | 1.44 |
| Au1–Au7 | 2.889 | 1 | 0.280 | 1.44 | 1.44 |
| Au3–Au7 | 3.141 | 1 | 0.187 | 1.57 | 1.57 |
| Hg6–Au2 | 2.690 | 1 | 0.408 | 1.34 | 1.34 |
| Hg7–Au3 | 2.698 | 1 | 0.397 | 1.35 | 1.35 |
| Hg4–Au1 | 2.729 | 1 | 0.375 | 1.36 | 1.36 |
| Hg5–Au6 | 2.737 | 1 | 0.374 | 1.37 | 1.37 |
| Hg4–Au7 | 2.738 | 1 | 0.370 | 1.37 | 1.37 |
| Hg1–Au7 | 2.763 | 1 | 0.353 | 1.38 | 1.38 |
| Hg3–Au4 | 2.791 | 1 | 0.332 | 1.40 | 1.40 |
| Hg7–Au6 | 2.796 | 1 | 0.338 | 1.40 | 1.40 |
| Hg2–Au7 | 2.809 | 1 | 0.328 | 1.40 | 1.40 |
| Hg5–Au1 | 2.826 | 1 | 0.312 | 1.41 | 1.41 |
| Hg6–Au3 | 2.831 | 1 | 0.314 | 1.42 | 1.42 |
| Hg3–Au5 | 2.845 | 1 | 0.300 | 1.42 | 1.42 |
| Hg3–Au2 | 2.848 | 1 | 0.295 | 1.42 | 1.42 |
| Hg4–Au4 | 2.874 | 1 | 0.286 | 1.44 | 1.44 |
| Hg5–Au4 | 2.905 | 1 | 0.271 | 1.45 | 1.45 |
| Hg6–Au5 | 2.906 | 1 | 0.264 | 1.45 | 1.45 |
| Hg3–Au3 | 2.944 | 1 | 0.248 | 1.47 | 1.47 |
| Hg7–Au7 | 2.958 | 1 | 0.246 | 1.48 | 1.48 |
| Tl4–Au2 | 2.631 | 1 | 0.458 | 1.32 | 1.32 |
| Tl6–Au5 | 2.715 | 1 | 0.397 | 1.36 | 1.36 |
| Tl1–Au1 | 2.837 | 1 | 0.300 | 1.42 | 1.42 |
| Tl5–Au6 | 2.888 | 1 | 0.282 | 1.44 | 1.44 |
| Tl5–Au7 | 2.918 | 1 | 0.272 | 1.46 | 1.46 |
| Tl6–Au3 | 3.044 | 1 | 0.216 | 1.52 | 1.52 |
| K2–F18 | 2.495 | 1 | 0.173 | 1.30 | 1.20 |
| K2–F14 | 2.504 | 1 | 0.166 | 1.30 | 1.20 |
| K6–F18 | 2.524 | 1 | 0.153 | 1.31 | 1.21 |
| K3–F32 | 2.527 | 1 | 0.158 | 1.31 | 1.21 |
| K1–F28 | 2.552 | 1 | 0.149 | 1.33 | 1.22 |
| K5–F27 | 2.554 | 1 | 0.145 | 1.33 | 1.23 |
| K6–F7 | 2.554 | 1 | 0.146 | 1.33 | 1.23 |
| K1–F20 | 2.577 | 1 | 0.138 | 1.34 | 1.24 |
| K3–F25 | 2.583 | 1 | 0.135 | 1.34 | 1.24 |
| K6–F32 | 2.583 | 1 | 0.138 | 1.34 | 1.24 |
| K2–F7 | 2.585 | 1 | 0.137 | 1.34 | 1.24 |
| K3–F30 | 2.586 | 1 | 0.136 | 1.34 | 1.24 |
| K2–F31 | 2.591 | 1 | 0.139 | 1.35 | 1.24 |
| K5–F8 | 2.597 | 1 | 0.131 | 1.35 | 1.25 |
| K3–F9 | 2.601 | 1 | 0.132 | 1.35 | 1.25 |
| K1–F2 | 2.624 | 1 | 0.126 | 1.36 | 1.26 |
| K4–F9 | 2.625 | 1 | 0.123 | 1.36 | 1.26 |
| K3–F12 | 2.627 | 1 | 0.124 | 1.37 | 1.26 |
| K5–F26 | 2.627 | 1 | 0.120 | 1.37 | 1.26 |
| K5–F17 | 2.632 | 1 | 0.121 | 1.37 | 1.26 |
| K1–F6 | 2.638 | 1 | 0.122 | 1.37 | 1.27 |
| K2–F15 | 2.659 | 1 | 0.117 | 1.38 | 1.28 |
| K4–F32 | 2.663 | 1 | 0.111 | 1.38 | 1.28 |
| K5–F2 | 2.678 | 1 | 0.114 | 1.39 | 1.29 |
| K1–F23 | 2.707 | 1 | 0.101 | 1.41 | 1.30 |
| K6–F22 | 2.709 | 1 | 0.103 | 1.41 | 1.30 |
| K6–F21 | 2.710 | 1 | 0.104 | 1.41 | 1.30 |
| K4–F18 | 2.717 | 1 | 0.101 | 1.41 | 1.30 |
| K1–F24 | 2.719 | 1 | 0.103 | 1.41 | 1.31 |
| K5–F19 | 2.730 | 1 | 0.099 | 1.42 | 1.31 |
| K4–F5 | 2.740 | 1 | 0.093 | 1.42 | 1.32 |
| K4–F12 | 2.742 | 1 | 0.091 | 1.43 | 1.32 |
| K2–F13 | 2.758 | 1 | 0.090 | 1.43 | 1.32 |
| K4–F13 | 2.777 | 1 | 0.088 | 1.44 | 1.33 |
| K5–F10 | 2.818 | 1 | 0.080 | 1.47 | 1.35 |
| K6–F13 | 2.835 | 1 | 0.078 | 1.47 | 1.36 |
| K3–F21 | 2.879 | 1 | 0.069 | 1.50 | 1.38 |
| K4–F11 | 2.923 | 1 | 0.061 | 1.49 | 1.43 |
| K6–F31 | 2.978 | 1 | 0.053 | 1.55 | 1.43 |
| K3–F11 | 3.057 | 1 | 0.044 | 1.56 | 1.50 |
| Rb6–F3 | 2.627 | 1 | 0.158 | 1.42 | 1.21 |
| Rb4–F9 | 2.644 | 1 | 0.153 | 1.43 | 1.22 |
| Rb1–F7 | 2.658 | 1 | 0.152 | 1.44 | 1.22 |
| Rb6–F28 | 2.713 | 1 | 0.134 | 1.47 | 1.25 |
| Rb5–F29 | 2.720 | 1 | 0.129 | 1.47 | 1.25 |
| Rb3–F3 | 2.743 | 1 | 0.126 | 1.48 | 1.26 |
| Rb2–F28 | 2.745 | 1 | 0.125 | 1.48 | 1.26 |
| Rb4–F14 | 2.748 | 1 | 0.120 | 1.48 | 1.26 |
| Rb4–F30 | 2.754 | 1 | 0.121 | 1.49 | 1.27 |
| Rb6–F26 | 2.763 | 1 | 0.122 | 1.49 | 1.27 |
| Rb5–F16 | 2.765 | 1 | 0.118 | 1.49 | 1.27 |
| Rb5–F20 | 2.768 | 1 | 0.117 | 1.49 | 1.27 |
| Rb6–F31 | 2.773 | 1 | 0.118 | 1.50 | 1.28 |
| Rb3–F8 | 2.775 | 1 | 0.118 | 1.50 | 1.28 |
| Rb1–F29 | 2.781 | 1 | 0.115 | 1.50 | 1.28 |
| Rb2–F3 | 2.784 | 1 | 0.112 | 1.50 | 1.28 |
| Rb3–F2 | 2.798 | 1 | 0.113 | 1.51 | 1.29 |
| Rb1–F4 | 2.804 | 1 | 0.105 | 1.51 | 1.29 |
| Rb3–F17 | 2.808 | 1 | 0.110 | 1.52 | 1.29 |
| Rb2–F22 | 2.813 | 1 | 0.109 | 1.52 | 1.29 |
| Rb6–F22 | 2.836 | 1 | 0.102 | 1.53 | 1.30 |
| Rb5–F24 | 2.863 | 1 | 0.095 | 1.55 | 1.32 |
| Rb6–F2 | 2.865 | 1 | 0.093 | 1.55 | 1.32 |
| Rb4–F12 | 2.866 | 1 | 0.093 | 1.55 | 1.32 |
| Rb3–F26 | 2.885 | 1 | 0.092 | 1.56 | 1.33 |
| Rb2–F21 | 2.889 | 1 | 0.092 | 1.53 | 1.36 |
| Rb3–F10 | 2.897 | 1 | 0.089 | 1.56 | 1.33 |
| Rb5–F15 | 2.901 | 1 | 0.089 | 1.57 | 1.33 |
| Rb1–F1 | 2.918 | 1 | 0.085 | 1.58 | 1.34 |
| Rb3–F6 | 2.932 | 1 | 0.083 | 1.58 | 1.35 |
| Rb5–F6 | 2.932 | 1 | 0.085 | 1.55 | 1.38 |
| Rb2–F24 | 2.962 | 1 | 0.080 | 1.57 | 1.39 |
| Rb2–F31 | 2.986 | 1 | 0.073 | 1.58 | 1.40 |
| Rb3–F19 | 2.996 | 1 | 0.071 | 1.62 | 1.38 |
| Rb1–F15 | 3.026 | 1 | 0.064 | 1.63 | 1.39 |
| Rb1–F30 | 3.028 | 1 | 0.067 | 1.60 | 1.42 |
| Rb1–F24 | 3.032 | 1 | 0.069 | 1.61 | 1.43 |
| Rb4–F29 | 3.034 | 1 | 0.066 | 1.61 | 1.43 |
| Rb2–F6 | 3.040 | 1 | 0.063 | 1.64 | 1.40 |
| Rb5–F23 | 3.063 | 1 | 0.063 | 1.62 | 1.44 |
| Rb4–F24 | 3.138 | 1 | 0.055 | 1.66 | 1.47 |
| Rb4–F21 | 3.202 | 1 | 0.045 | 1.70 | 1.50 |
| Rb4–F1 | 3.257 | 1 | 0.039 | 1.73 | 1.53 |
| Rb6–F19 | 3.313 | 1 | 0.036 | 1.76 | 1.56 |
| K5–Hg5 | 3.296 | 1 | 0.059 | 1.55 | 1.75 |
| K5–Tl1 | 3.542 | 1 | 0.039 | 1.63 | 1.91 |
| K2–K6 | 3.380 | 1 | 0.028 | 1.69 | 1.69 |
| K5–Rb3 | 3.664 | 1 | 0.023 | 1.76 | 1.91 |
| K1–Rb5 | 3.740 | 1 | 0.020 | 1.80 | 1.94 |
| K5–Rb3 | 3.783 | 1 | 0.020 | 1.82 | 1.97 |
| K5–Rb6 | 3.806 | 1 | 0.019 | 1.83 | 1.98 |
| Rb1–Rb4 | 3.701 | 1 | 0.026 | 1.85 | 1.85 |
| Rb2–Rb5 | 3.804 | 1 | 0.021 | 1.90 | 1.90 |
| Rb4–Rb5 | 3.965 | 1 | 0.016 | 1.98 | 1.98 |
| Rb2–Rb4 | 4.146 | 1 | 0.011 | 2.07 | 2.07 |

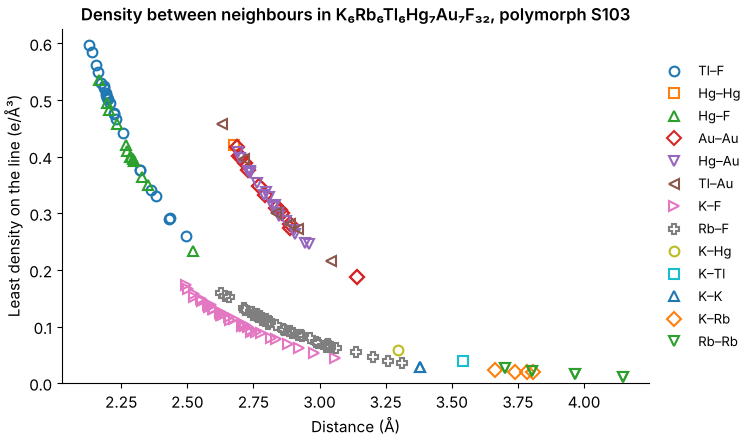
The least electron density on the straight line between each pair of neighbours, against their distance.

This is the density in e/Å³ along the densest contact of each pair of elements, against the share of the way from the first atom to the second.

| Share | Tl–F, 2.13 Å | Hg–Hg, 2.68 Å | Hg–F, 2.16 Å | Au–Au, 2.69 Å | Hg–Au, 2.69 Å | Tl–Au, 2.63 Å | K–F, 2.49 Å | Rb–F, 2.63 Å | K–Hg, 3.30 Å | K–Tl, 3.54 Å | K–K, 3.38 Å | K–Rb, 3.66 Å | Rb–Rb, 3.70 Å |
| --- | --- | --- | --- | --- | --- | --- | --- | --- | --- | --- | --- | --- | --- |
| 0.15 | 58.8 | 24.7 | 55.6 | 24.1 | 24.2 | 26.6 | 5.61 | 14.2 | 3.86 | 3.53 | 3.76 | 3.35 | 3.5 |
| 0.20 | 21.5 | 10.7 | 19.9 | 10.1 | 10.5 | 11.7 | 3.82 | 4.1 | 2.25 | 1.83 | 2.11 | 1.64 | 1.77 |
| 0.25 | 11.5 | 4.77 | 10.5 | 4.59 | 4.68 | 5.12 | 2.59 | 2.34 | 1.06 | 0.778 | 0.954 | 0.665 | 0.866 |
| 0.30 | 5.95 | 2.15 | 5.41 | 2.13 | 2.13 | 2.28 | 1.51 | 1.46 | 0.456 | 0.309 | 0.398 | 0.253 | 0.385 |
| 0.35 | 3.02 | 1.09 | 2.74 | 1.08 | 1.08 | 1.15 | 0.818 | 0.861 | 0.196 | 0.125 | 0.163 | 0.0978 | 0.165 |
| 0.40 | 1.59 | 0.645 | 1.44 | 0.642 | 0.645 | 0.699 | 0.438 | 0.488 | 0.0944 | 0.0589 | 0.0703 | 0.0422 | 0.0712 |
| 0.45 | 0.926 | 0.466 | 0.837 | 0.463 | 0.461 | 0.514 | 0.249 | 0.279 | 0.0618 | 0.0401 | 0.0361 | 0.0247 | 0.0349 |
| 0.50 | 0.653 | 0.42 | 0.587 | 0.416 | 0.408 | 0.458 | 0.178 | 0.181 | 0.0634 | 0.044 | 0.0279 | 0.0236 | 0.026 |
| 0.55 | 0.6 | 0.47 | 0.538 | 0.465 | 0.45 | 0.504 | 0.188 | 0.16 | 0.0928 | 0.0671 | 0.0367 | 0.036 | 0.0357 |
| 0.60 | 0.72 | 0.653 | 0.653 | 0.647 | 0.622 | 0.693 | 0.276 | 0.212 | 0.165 | 0.121 | 0.0716 | 0.0737 | 0.0728 |
| 0.65 | 1.05 | 1.09 | 0.968 | 1.09 | 1.05 | 1.17 | 0.479 | 0.362 | 0.333 | 0.244 | 0.166 | 0.169 | 0.168 |
| 0.70 | 1.72 | 2.16 | 1.6 | 2.13 | 2.08 | 2.29 | 0.911 | 0.702 | 0.753 | 0.537 | 0.402 | 0.395 | 0.389 |
| 0.75 | 2.93 | 4.77 | 2.77 | 4.59 | 4.52 | 4.94 | 1.8 | 1.46 | 1.88 | 1.33 | 0.959 | 0.889 | 0.871 |
| 0.80 | 5.05 | 10.7 | 4.85 | 10.1 | 10 | 10.8 | 3.59 | 3.03 | 5.11 | 3.77 | 2.11 | 1.81 | 1.77 |
| 0.85 | 8.3 | 24.7 | 8.12 | 24 | 23.9 | 25.9 | 6.94 | 6.17 | 13.6 | 11.3 | 3.76 | 3.6 | 3.5 |

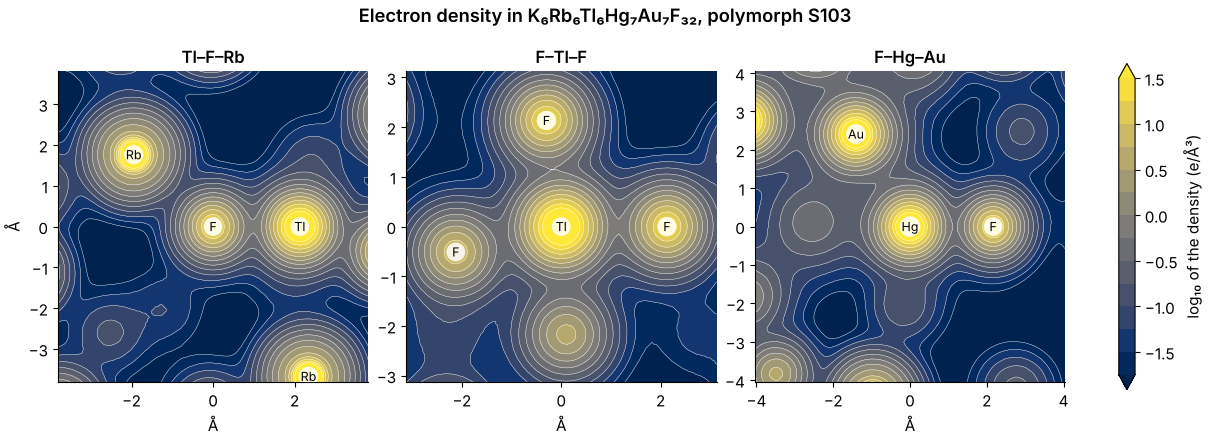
The density of all electrons in planes through Tl–F–Rb, F–Tl–F and F–Hg–Au, with contours a quarter of a decade apart. Atoms within 0.35 Å of a plane are labelled.

The electron localisation function, ELF, is near 1 where electrons pair, 0.5 in a uniform gas, and near 0 between closed shells. It was found from the smooth valence orbitals on a grid of 42×70×108 points, so it is only qualitative near a nucleus, and means nothing inside the cores. These are its values along the same lines.

| Share | Tl–F | Hg–Hg | Hg–F | Au–Au | Hg–Au | Tl–Au | K–F | Rb–F | K–Hg | K–Tl | K–K | K–Rb | Rb–Rb |
| --- | --- | --- | --- | --- | --- | --- | --- | --- | --- | --- | --- | --- | --- |
| 0.25 | 0.20 | 0.52 | 0.60 | 0.56 | 0.52 | 0.16 | 0.87 | 0.88 | 0.84 | 0.83 | 0.85 | 0.82 | 0.88 |
| 0.30 | 0.15 | 0.43 | 0.56 | 0.46 | 0.45 | 0.27 | 0.86 | 0.88 | 0.72 | 0.65 | 0.73 | 0.62 | 0.80 |
| 0.35 | 0.19 | 0.34 | 0.47 | 0.35 | 0.36 | 0.38 | 0.78 | 0.85 | 0.35 | 0.25 | 0.44 | 0.23 | 0.62 |
| 0.40 | 0.25 | 0.28 | 0.34 | 0.28 | 0.31 | 0.39 | 0.51 | 0.68 | 0.07 | 0.03 | 0.10 | 0.03 | 0.24 |
| 0.45 | 0.25 | 0.27 | 0.21 | 0.26 | 0.28 | 0.34 | 0.16 | 0.36 | 0.02 | 0.01 | 0.01 | 0.01 | 0.02 |
| 0.50 | 0.20 | 0.28 | 0.13 | 0.27 | 0.27 | 0.30 | 0.04 | 0.07 | 0.03 | 0.03 | 0.01 | 0.01 | 0.01 |
| 0.55 | 0.20 | 0.28 | 0.15 | 0.27 | 0.25 | 0.26 | 0.07 | 0.04 | 0.07 | 0.10 | 0.01 | 0.03 | 0.03 |
| 0.60 | 0.36 | 0.29 | 0.33 | 0.29 | 0.26 | 0.26 | 0.26 | 0.14 | 0.16 | 0.23 | 0.12 | 0.19 | 0.27 |
| 0.65 | 0.62 | 0.35 | 0.60 | 0.36 | 0.33 | 0.33 | 0.59 | 0.43 | 0.25 | 0.32 | 0.46 | 0.56 | 0.64 |
| 0.70 | 0.77 | 0.43 | 0.76 | 0.46 | 0.44 | 0.45 | 0.78 | 0.72 | 0.35 | 0.39 | 0.74 | 0.79 | 0.81 |
| 0.75 | 0.80 | 0.52 | 0.80 | 0.56 | 0.55 | 0.56 | 0.84 | 0.82 | 0.46 | 0.34 | 0.85 | 0.88 | 0.88 |

| Pair | Mean ELF where the density is least |
| --- | --- |
| Tl–F | 0.15 |
| Hg–Hg | 0.28 |
| Hg–F | 0.11 |
| Au–Au | 0.22 |
| Hg–Au | 0.22 |
| Tl–Au | 0.24 |
| K–F | 0.03 |
| Rb–F | 0.03 |
| K–Hg | 0.02 |
| K–Tl | 0.01 |
| K–K | 0.01 |
| K–Rb | 0.01 |
| Rb–Rb | 0.01 |

Its maxima above 0.6 that lie over 0.45 Å from every nucleus mark bonding pairs, lone pairs, or the closed outer shell of an anion or a cation. One this close to a heavy atom can lie inside its core. In a void with almost no density the function is unreliable. Those over 0.5 Å beyond the nearest atom's covalent radius aren't listed. This is the highest beside each site.

| Nearest site | ELF | Fractional position | Distance (Å) | Next nearest | Its distance (Å) |
| --- | --- | --- | --- | --- | --- |
| Rb6 | 0.90 | 0.881 0.814 0.204 | 0.76 | F3 | 2.33 |
| Rb1 | 0.90 | 0.833 0.329 0.370 | 0.76 | F7 | 2.30 |
| Rb4 | 0.90 | 0.476 0.543 0.500 | 0.73 | F9 | 2.21 |
| Rb5 | 0.90 | 0.429 0.357 0.204 | 0.76 | F20 | 2.43 |
| Rb2 | 0.90 | 0.238 0.729 0.259 | 0.78 | F3 | 2.44 |
| Rb3 | 0.90 | 0.095 0.700 0.000 | 0.75 | F17 | 2.23 |
| K6 | 0.88 | 0.881 0.043 0.500 | 0.65 | F18 | 2.21 |
| K1 | 0.88 | 0.881 0.557 0.167 | 0.68 | F28 | 2.19 |
| K4 | 0.88 | 0.357 0.971 0.611 | 0.71 | F5 | 2.48 |
| K2 | 0.88 | 0.452 0.143 0.398 | 0.67 | F15 | 2.18 |
| K5 | 0.88 | 0.548 0.843 0.963 | 0.67 | F8 | 2.29 |
| K3 | 0.88 | 0.857 0.800 0.611 | 0.67 | F32 | 2.12 |
| F25 | 0.85 | 0.905 0.729 0.713 | 0.56 | K3 | 2.08 |
| F16 | 0.85 | 0.286 0.186 0.130 | 0.55 | Rb5 | 2.22 |
| F1 | 0.85 | 0.167 0.429 0.565 | 0.53 | Tl6 | 2.38 |
| F11 | 0.85 | 0.238 0.857 0.694 | 0.57 | K4 | 2.47 |
| F12 | 0.85 | 0.071 0.686 0.500 | 0.54 | K3 | 2.18 |
| F4 | 0.85 | 0.738 0.157 0.231 | 0.57 | Tl3 | 2.49 |
| F27 | 0.85 | 0.619 0.886 0.880 | 0.55 | K5 | 2.05 |
| F3 | 0.85 | 0.119 0.914 0.185 | 0.56 | Rb6 | 2.26 |
| F29 | 0.85 | 0.667 0.486 0.361 | 0.54 | Tl2 | 2.34 |
| F18 | 0.85 | 0.143 0.086 0.537 | 0.57 | K6 | 2.15 |
| F5 | 0.85 | 0.619 0.943 0.676 | 0.59 | K4 | 2.21 |
| F15 | 0.85 | 0.238 0.229 0.278 | 0.54 | Tl3 | 2.36 |
| F14 | 0.85 | 0.476 0.386 0.537 | 0.52 | Hg3 | 2.35 |
| F31 | 0.85 | 0.643 0.014 0.315 | 0.57 | Tl3 | 2.35 |
| F10 | 0.85 | 0.381 0.614 0.981 | 0.54 | K5 | 2.53 |
| F8 | 0.85 | 0.286 0.800 0.880 | 0.54 | K5 | 2.33 |
| F17 | 0.85 | 0.786 0.671 0.870 | 0.53 | Hg6 | 2.43 |
| F30 | 0.85 | 0.881 0.529 0.509 | 0.54 | Tl6 | 2.35 |
| F28 | 0.85 | 0.667 0.614 0.222 | 0.56 | K1 | 2.18 |
| F22 | 0.85 | 0.095 0.829 0.370 | 0.54 | Tl2 | 2.36 |
| F7 | 0.85 | 0.857 0.214 0.444 | 0.56 | Rb1 | 2.25 |
| F21 | 0.85 | 0.595 0.729 0.426 | 0.55 | Tl2 | 2.40 |
| F20 | 0.85 | 0.548 0.414 0.074 | 0.54 | K1 | 2.15 |
| F26 | 0.85 | 0.548 0.900 0.111 | 0.55 | Rb6 | 2.27 |
| F32 | 0.85 | 0.071 0.000 0.620 | 0.55 | K4 | 2.30 |
| F19 | 0.85 | 0.929 0.000 0.083 | 0.56 | Hg2 | 2.51 |
| F6 | 0.85 | 0.214 0.600 0.111 | 0.56 | Tl5 | 2.46 |
| F2 | 0.85 | 0.738 0.629 0.074 | 0.58 | K1 | 2.21 |
| F9 | 0.85 | 0.500 0.671 0.583 | 0.57 | Rb4 | 2.15 |
| F24 | 0.85 | 0.143 0.571 0.306 | 0.57 | Rb2 | 2.42 |
| F23 | 0.85 | 0.952 0.271 0.093 | 0.55 | Hg2 | 2.52 |
| F13 | 0.84 | 0.571 0.071 0.593 | 0.57 | K4 | 2.24 |
| Au1 | 0.64 | 0.571 0.271 0.972 | 0.49 | F20 | 1.92 |
| Au2 | 0.64 | 0.405 0.471 0.741 | 0.48 | Au5 | 2.33 |
| Au4 | 0.64 | 0.524 0.314 0.806 | 0.52 | Au6 | 2.34 |
| Au5 | 0.64 | 0.786 0.429 0.722 | 0.50 | Au3 | 2.33 |
| Au7 | 0.64 | 0.143 0.186 0.833 | 0.49 | Au6 | 2.42 |
| Au3 | 0.64 | 0.071 0.371 0.722 | 0.50 | Au2 | 2.45 |
| Au6 | 0.63 | 0.905 0.300 0.880 | 0.50 | Au7 | 2.46 |
| Hg7 | 0.61 | 0.905 0.086 0.685 | 0.51 | F32 | 1.69 |
| Hg4 | 0.61 | 0.524 0.029 0.787 | 0.50 | F5 | 1.78 |
| Hg3 | 0.61 | 0.381 0.300 0.602 | 0.51 | F14 | 1.84 |
| Hg2 | 0.61 | 0.000 0.129 0.991 | 0.51 | F23 | 1.82 |
| Hg1 | 0.61 | 0.000 0.886 0.815 | 0.50 | F25 | 1.71 |
| Hg5 | 0.61 | 0.595 0.500 0.926 | 0.53 | F10 | 1.90 |
| Hg6 | 0.60 | 0.024 0.600 0.833 | 0.53 | F17 | 1.78 |

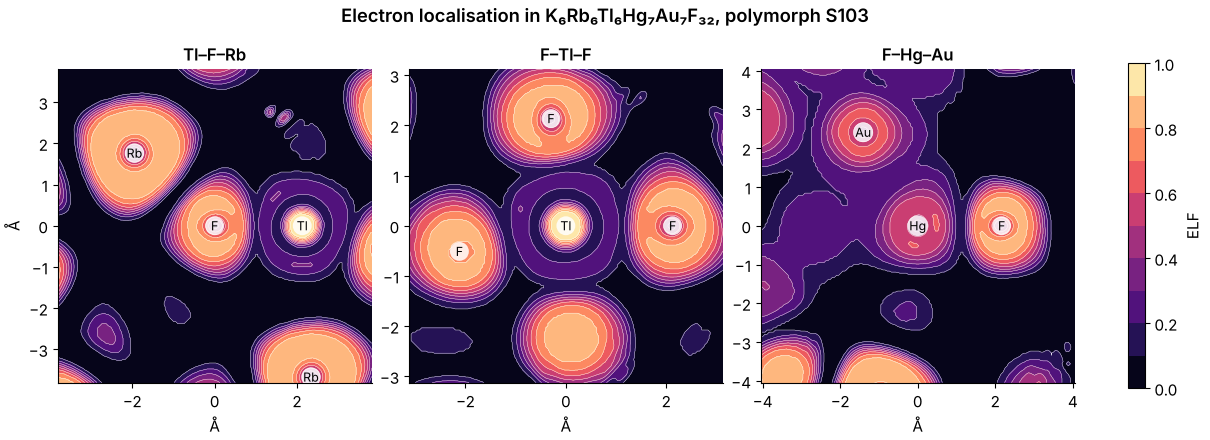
The electron localisation function of the valence electrons in planes through Tl–F–Rb, F–Tl–F and F–Hg–Au. Atoms within 0.35 Å of a plane are labelled, and values inside their cores mean nothing. Any specks or ragged edges where the density is low are numerical noise.

VASP averages an electron's electrostatic energy in the smooth density over a small sphere round each nucleus. Between atoms of one element, a lower energy tends to bind the core electrons more tightly. It isn't a core level, which also feels exchange and correlation, and the true shape of the atom's own shells inside its sphere. So calculated core levels can split by more or less. These are VASP's values in eV, with the atoms in order of atomic number.

```
 average (electrostatic) potential at core
       1-118.9956       2-118.9566       3-119.7222       4-119.9166       5-119.5384
       6-119.2007       7-118.8003       8-119.2922       9-118.6957      10-119.3475
      11-119.4431      12-119.1958      13-118.6417      14-119.0726      15-119.6720
      16-119.9706      17-119.4666      18-118.8217      19-119.1608      20-119.6539
      21-119.1414      22-118.9709      23-119.3083      24-119.3453      25-119.9322
      26-119.7947      27-119.4682      28-119.1080      29-119.1265      30-118.6836
      31-119.4944      32-118.5975      33 -82.7916      34 -82.6328      35 -82.1543
      36 -82.5445      37 -82.7169      38 -82.3519      39 -57.7105      40 -57.8724
      41 -57.5178      42 -57.4231      43 -57.8451      44 -57.5500      45 -97.3887
      46 -97.5867      47 -97.8632      48 -97.8478      49 -97.6567      50 -97.7992
      51 -97.9286      52 -98.3323      53 -98.4576      54 -98.1354      55 -98.4254
      56 -98.4401      57 -98.2098      58 -98.1528      59 -56.2847      60 -56.0989
      61 -56.6077      62 -56.0742      63 -56.4785      64 -56.1203
```

| Site | Energy at the core (eV) | Below the element's mean (eV) | Madelung potential of the Bader charges (V) | Of the nominal charges (V) |
| --- | --- | --- | --- | --- |
| K1 | -82.792 | +0.26 | -9.02 | -15.85 |
| K2 | -82.633 | +0.10 | -9.69 | -20.88 |
| K3 | -82.154 | -0.38 | -10.02 | -14.70 |
| K4 | -82.544 | +0.01 | -9.67 | -12.76 |
| K5 | -82.717 | +0.18 | -8.83 | -7.77 |
| K6 | -82.352 | -0.18 | -9.96 | -19.51 |
| Rb1 | -57.711 | +0.06 | -9.39 | -22.85 |
| Rb2 | -57.872 | +0.22 | -8.95 | -23.48 |
| Rb3 | -57.518 | -0.14 | -8.83 | -11.90 |
| Rb4 | -57.423 | -0.23 | -9.38 | -20.16 |
| Rb5 | -57.845 | +0.19 | -8.87 | -19.97 |
| Rb6 | -57.550 | -0.10 | -9.38 | -22.44 |
| Tl1 | -56.285 | +0.01 | -7.86 | -10.21 |
| Tl2 | -56.099 | -0.18 | -18.91 | -29.44 |
| Tl3 | -56.608 | +0.33 | -18.56 | -27.92 |
| Tl4 | -56.074 | -0.20 | -10.83 | -3.78 |
| Tl5 | -56.478 | +0.20 | -7.82 | +2.70 |
| Tl6 | -56.120 | -0.16 | -11.75 | -7.60 |
| Hg1 | -98.332 | +0.02 | -6.59 | +0.94 |
| Hg2 | -98.458 | +0.15 | -5.16 | -0.79 |
| Hg3 | -98.135 | -0.17 | -7.12 | +1.98 |
| Hg4 | -98.425 | +0.12 | -4.66 | +8.16 |
| Hg5 | -98.440 | +0.13 | -5.07 | +7.96 |
| Hg6 | -98.210 | -0.10 | -5.70 | +6.57 |
| Hg7 | -98.153 | -0.15 | -5.85 | +7.45 |
| Au1 | -97.389 | -0.34 | +2.41 | +13.12 |
| Au2 | -97.587 | -0.14 | +3.76 | +14.41 |
| Au3 | -97.863 | +0.14 | +4.94 | +20.94 |
| Au4 | -97.848 | +0.12 | +4.65 | +24.19 |
| Au5 | -97.657 | -0.07 | +4.10 | +16.94 |
| Au6 | -97.799 | +0.07 | +5.52 | +23.12 |
| Au7 | -97.929 | +0.20 | +5.81 | +19.84 |
| F1 | -118.996 | -0.27 | +5.87 | +6.48 |
| F2 | -118.957 | -0.31 | +5.99 | +7.53 |
| F3 | -119.722 | +0.46 | +6.87 | -5.14 |
| F4 | -119.917 | +0.65 | +6.37 | -5.10 |
| F5 | -119.538 | +0.27 | +6.04 | +15.68 |
| F6 | -119.201 | -0.07 | +6.32 | +4.30 |
| F7 | -118.800 | -0.47 | +5.75 | -0.70 |
| F8 | -119.292 | +0.03 | +6.69 | +14.94 |
| F9 | -118.696 | -0.57 | +5.60 | +5.02 |
| F10 | -119.347 | +0.08 | +7.44 | +18.79 |
| F11 | -119.443 | +0.18 | +6.26 | +14.09 |
| F12 | -119.196 | -0.07 | +6.21 | -3.63 |
| F13 | -118.642 | -0.63 | +6.63 | +11.63 |
| F14 | -119.073 | -0.19 | +6.15 | +5.36 |
| F15 | -119.672 | +0.41 | +6.63 | -6.29 |
| F16 | -119.971 | +0.70 | +7.01 | +1.72 |
| F17 | -119.467 | +0.20 | +7.04 | +19.47 |
| F18 | -118.822 | -0.45 | +5.82 | +5.51 |
| F19 | -119.161 | -0.11 | +6.04 | +5.03 |
| F20 | -119.654 | +0.39 | +7.15 | +11.38 |
| F21 | -119.141 | -0.13 | +6.41 | -5.17 |
| F22 | -118.971 | -0.30 | +6.32 | -7.05 |
| F23 | -119.308 | +0.04 | +7.36 | +11.68 |
| F24 | -119.345 | +0.08 | +7.34 | -5.48 |
| F25 | -119.932 | +0.67 | +6.17 | +14.27 |
| F26 | -119.795 | +0.53 | +7.37 | +0.24 |
| F27 | -119.468 | +0.20 | +7.02 | +16.06 |
| F28 | -119.108 | -0.16 | +6.51 | -5.74 |
| F29 | -119.126 | -0.14 | +6.17 | -7.21 |
| F30 | -118.684 | -0.58 | +5.73 | -0.41 |
| F31 | -119.494 | +0.23 | +6.73 | -6.93 |
| F32 | -118.597 | -0.67 | +6.19 | +10.69 |

The Madelung potentials are Ewald sums over point charges at the other nuclei. A higher one binds electrons more tightly, but it leaves out the atom's own charge and the shapes of its neighbours, so it need not follow small shifts. Their energy, E = ½ Σ qV, is -3.14 eV per atom with the Bader charges and -2.07 with the nominal ones.

## Thermal expansion and heat capacity of polymorph S103

The phonons here are calculated in the learned interatomic potential that was used for the structure search.

A harmonic crystal doesn't expand. A real one does because its frequencies change with strain, so that straining it can lower the phonons' free energy at the cost of some elastic energy. Two routes are taken. The first expands to first order about the static structure, which gives every direction. The second finds the least of the free energy over several volumes, which also gives the bulk modulus against temperature, but it keeps the static shape of the cell at each volume. Neither includes the change of frequency that the phonons' own amplitudes bring.

### Polymorph S103

The structure (P1, 64 atoms) was taken from DFT and relaxed again in the learned potential, since phonons need a structure at rest in the forces that are used. Its volume went from 19.082 to 18.926 Å³ per atom, a change of −0.8%, and the furthest that an atom moved within the cell was 0.221 Å. The conventional cell is then a = 6.914, b = 11.217 and c = 16.802 Å, with α = 107.1°, β = 101.8° and γ = 92.6°.

The force constants come from moving each of the 64 atoms of the primitive cell by ±0.02 Å along three axes, in a supercell of 2368 atoms whose shortest repeat is 36.7 Å. On a mesh of 10×6×4 wave vectors, which avoids Γ, the frequencies reach 14.56 THz and average 4.88 THz. The lowest is 0.13 THz, so none is imaginary.

The mesh's modes are spread as follows, per atom of the crystal. Each mode is divided among the elements by their shares of its kinetic energy.

| Frequency (THz) | All | F | K | Rb | Au | Hg | Tl |
| --- | --- | --- | --- | --- | --- | --- | --- |
| 0.00 to 0.49 | 0.0247 | 0.0029 | 0.0008 | 0.0031 | 0.0064 | 0.0062 | 0.0054 |
| 0.49 to 0.97 | 0.1443 | 0.0142 | 0.0042 | 0.0151 | 0.0304 | 0.0453 | 0.0351 |
| 0.97 to 1.46 | 0.2302 | 0.0240 | 0.0074 | 0.0326 | 0.0414 | 0.0639 | 0.0609 |
| 1.46 to 1.94 | 0.2327 | 0.0293 | 0.0116 | 0.0470 | 0.0400 | 0.0542 | 0.0506 |
| 1.94 to 2.43 | 0.2130 | 0.0320 | 0.0182 | 0.0585 | 0.0340 | 0.0399 | 0.0304 |
| 2.43 to 2.91 | 0.1909 | 0.0405 | 0.0213 | 0.0470 | 0.0380 | 0.0264 | 0.0177 |
| 2.91 to 3.40 | 0.1801 | 0.0590 | 0.0277 | 0.0300 | 0.0282 | 0.0206 | 0.0146 |
| 3.40 to 3.88 | 0.1758 | 0.0767 | 0.0314 | 0.0173 | 0.0234 | 0.0134 | 0.0136 |
| 3.88 to 4.37 | 0.1618 | 0.0754 | 0.0318 | 0.0126 | 0.0208 | 0.0125 | 0.0088 |
| 4.37 to 4.85 | 0.1585 | 0.0783 | 0.0353 | 0.0057 | 0.0207 | 0.0130 | 0.0054 |
| 4.85 to 5.34 | 0.1482 | 0.0772 | 0.0308 | 0.0036 | 0.0239 | 0.0077 | 0.0049 |
| 5.34 to 5.82 | 0.1345 | 0.0902 | 0.0164 | 0.0025 | 0.0173 | 0.0040 | 0.0041 |
| 5.82 to 6.31 | 0.1135 | 0.0944 | 0.0114 | 0.0022 | 0.0014 | 0.0020 | 0.0022 |
| 6.31 to 6.80 | 0.1322 | 0.1143 | 0.0095 | 0.0015 | 0.0008 | 0.0026 | 0.0034 |
| 6.80 to 7.28 | 0.1090 | 0.0951 | 0.0089 | 0.0010 | 0.0004 | 0.0019 | 0.0017 |
| 7.28 to 7.77 | 0.1038 | 0.0930 | 0.0045 | 0.0006 | 0.0005 | 0.0021 | 0.0030 |
| 7.77 to 8.25 | 0.0488 | 0.0438 | 0.0023 | 0.0002 | 0.0002 | 0.0013 | 0.0011 |
| 8.25 to 8.74 | 0.0612 | 0.0538 | 0.0053 | 0.0002 | 0.0001 | 0.0013 | 0.0006 |
| 8.74 to 9.22 | 0.0648 | 0.0607 | 0.0007 | 0.0001 | 0.0002 | 0.0018 | 0.0014 |
| 9.22 to 9.71 | 0.0678 | 0.0641 | 0.0005 | 0.0001 | 0.0001 | 0.0023 | 0.0007 |
| 9.71 to 10.19 | 0.0423 | 0.0399 | 0.0003 | 0.0001 | 0.0000 | 0.0012 | 0.0008 |
| 10.19 to 10.68 | 0.0583 | 0.0541 | 0.0003 | 0.0001 | 0.0000 | 0.0024 | 0.0015 |
| 10.68 to 11.16 | 0.0320 | 0.0294 | 0.0001 | 0.0000 | 0.0000 | 0.0008 | 0.0017 |
| 11.16 to 11.65 | 0.0462 | 0.0423 | 0.0001 | 0.0000 | 0.0000 | 0.0003 | 0.0034 |
| 11.65 to 12.13 | 0.0315 | 0.0286 | 0.0001 | 0.0000 | 0.0000 | 0.0006 | 0.0022 |
| 12.13 to 12.62 | 0.0255 | 0.0231 | 0.0001 | 0.0000 | 0.0000 | 0.0002 | 0.0020 |
| 12.62 to 13.11 | 0.0293 | 0.0260 | 0.0001 | 0.0000 | 0.0000 | 0.0001 | 0.0031 |
| 13.11 to 13.59 | 0.0077 | 0.0068 | 0.0000 | 0.0000 | 0.0000 | 0.0001 | 0.0007 |
| 13.59 to 14.08 | 0.0156 | 0.0155 | 0.0000 | 0.0000 | 0.0000 | 0.0000 | 0.0001 |
| 14.08 to 14.56 | 0.0156 | 0.0154 | 0.0000 | 0.0000 | 0.0000 | 0.0000 | 0.0002 |

#### Heat capacity and entropy

With x = hν/kT, a mode adds k·x²eˣ/(eˣ − 1)² to the heat capacity, k[x/(eˣ − 1) − ln(1 − e⁻ˣ)] to the entropy, and hν/2 + kT ln(1 − e⁻ˣ) to the free energy. These are averaged over the mesh, and given per atom. The mean square frequency is 34.32 THz², which corresponds to a Debye temperature of (h/k)·√(5⟨ν²⟩/3) = 363 K.

| T (K) | Free energy (meV) | Energy (meV) | Entropy (k) | Cv (k) | Cv (J/(g K)) |
| --- | --- | --- | --- | --- | --- |
| 0 | 30.26 | 30.26 | 0.0000 | 0.0000 | 0.0000 |
| 30 | 29.90 | 30.93 | 0.3956 | 0.6548 | 0.0649 |
| 40 | 29.47 | 31.60 | 0.6200 | 0.9134 | 0.0906 |
| 50 | 28.83 | 32.49 | 0.8493 | 1.1465 | 0.1137 |
| 75 | 26.40 | 35.50 | 1.4088 | 1.6206 | 0.1607 |
| 100 | 22.80 | 39.38 | 1.9246 | 1.9623 | 0.1946 |
| 125 | 18.14 | 43.89 | 2.3902 | 2.2060 | 0.2188 |
| 150 | 12.53 | 48.84 | 2.8087 | 2.3807 | 0.2361 |
| 200 | −1.17 | 59.62 | 3.5270 | 2.6014 | 0.2580 |
| 250 | −17.69 | 71.12 | 4.1221 | 2.7262 | 0.2704 |
| 300 | −36.56 | 83.04 | 4.6264 | 2.8018 | 0.2779 |
| 350 | −57.45 | 95.22 | 5.0622 | 2.8506 | 0.2828 |
| 400 | −80.11 | 107.58 | 5.4451 | 2.8836 | 0.2860 |
| 450 | −104.32 | 120.06 | 5.7862 | 2.9069 | 0.2883 |
| 500 | −129.92 | 132.62 | 6.0934 | 2.9239 | 0.2900 |
| 600 | −184.80 | 157.93 | 6.6287 | 2.9466 | 0.2923 |
| 700 | −243.93 | 183.38 | 7.0840 | 2.9605 | 0.2937 |
| 800 | −306.72 | 208.93 | 7.4799 | 2.9696 | 0.2946 |
| 900 | −372.72 | 234.55 | 7.8301 | 2.9759 | 0.2952 |
| 1000 | −441.57 | 260.22 | 8.1439 | 2.9804 | 0.2956 |

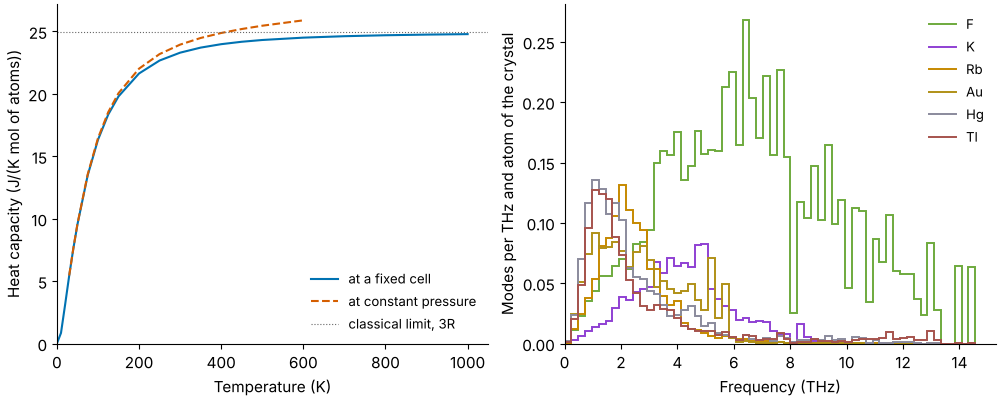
The lattice's heat capacity in S103 (left), and the density of the phonons from which it comes, divided among the elements by their shares of each mode's kinetic energy (right). The curve at constant pressure ends before the strain from warming passes 1.7% in the mean or 3% in one direction.

#### Stiffness

The cell was strained by ±0.6% in each of the six Voigt directions, with shears as engineering strains, and its atoms were relaxed each time. x, y and z are the Cartesian axes in which the conventional cell's unit vectors are a = (1.000, 0.000, 0.000), b = (−0.045, 0.999, −0.001), c = (−0.203, −0.303, 0.931). Stresses are in GPa, and positive in tension.

| Strain | xx | yy | zz | yz | xz | xy | Energy (meV/atom) | Largest shift (Å) |
| --- | --- | --- | --- | --- | --- | --- | --- | --- |
| +xx | 0.338 | 0.145 | 0.158 | 0.008 | 0.000 | 0.004 | 0.121 | 0.042 |
| −xx | −0.348 | −0.152 | −0.171 | −0.008 | 0.006 | −0.011 | 0.122 | 0.041 |
| +yy | 0.146 | 0.322 | 0.139 | 0.019 | 0.002 | −0.015 | 0.114 | 0.034 |
| −yy | −0.146 | −0.312 | −0.148 | −0.021 | 0.004 | 0.014 | 0.112 | 0.054 |
| +zz | 0.159 | 0.138 | 0.267 | 0.014 | −0.028 | −0.008 | 0.096 | 0.040 |
| −zz | −0.168 | −0.148 | −0.288 | −0.014 | 0.029 | 0.005 | 0.101 | 0.033 |
| +yz | 0.006 | 0.019 | 0.013 | 0.057 | 0.004 | 0.007 | 0.020 | 0.026 |
| −yz | −0.011 | −0.021 | −0.015 | −0.058 | −0.002 | −0.005 | 0.021 | 0.024 |
| +xz | −0.004 | −0.001 | −0.030 | 0.003 | 0.054 | 0.002 | 0.020 | 0.022 |
| −xz | 0.007 | 0.001 | 0.027 | −0.004 | −0.051 | −0.008 | 0.018 | 0.021 |
| +xy | 0.009 | −0.015 | −0.007 | 0.006 | 0.005 | 0.051 | 0.017 | 0.027 |
| −xy | −0.005 | 0.016 | 0.005 | −0.006 | 0.000 | −0.059 | 0.021 | 0.018 |

Each column of the stiffness is the difference between two such stresses over 0.012. So C₁₁ = (0.338 − (−0.348))/0.012 = 57.2 GPa. Making the matrix symmetric and giving it the relaxed structure's symmetry changes no entry by more than 0.3 GPa.

| C (GPa) | xx | yy | zz | yz | xz | xy |
| --- | --- | --- | --- | --- | --- | --- |
| xx | 57.2 | 24.6 | 27.3 | 1.4 | −0.7 | 1.3 |
| yy | 24.6 | 52.9 | 23.8 | 3.3 | −0.1 | −2.5 |
| zz | 27.3 | 23.8 | 46.2 | 2.3 | −4.8 | −1.0 |
| yz | 1.4 | 3.3 | 2.3 | 9.6 | 0.5 | 1.0 |
| xz | −0.7 | −0.1 | −4.8 | 0.5 | 8.8 | 0.6 |
| xy | 1.3 | −2.5 | −1.0 | 1.0 | 0.6 | 9.2 |

Its least eigenvalue is 7.5 GPa, so it resists every strain. Its inverse is the compliance S, and one over the sum of S's upper left nine entries is the static bulk modulus under even pressure, 32.5 GPa.

#### Grüneisen parameters

The force constants were calculated again in each of the twelve strained cells. A mode with eigenvector e and angular frequency ω then has γᵢ = −⟨e|∂D/∂εᵢ|e⟩/(2ω²) = −∂ln ω/∂εᵢ, where D is the dynamical matrix, and its volume parameter is the mean of γ along x, y and z. The optical modes at Γ are these. Modes within 0.005 THz share their mean. No separate long-range electric term is added to the phonons, so the splitting of longitudinal from transverse optical modes is missing at Γ and rough near it.

| Mode | THz | Mostly | γ xx | γ yy | γ zz | γ volume |
| --- | --- | --- | --- | --- | --- | --- |
| 4 | 0.51 | Tl 37% | −2.57 | −2.92 | 3.60 | −0.63 |
| 5 | 0.61 | Hg 48% | −3.20 | −15.50 | −0.76 | −6.49 |
| 6 | 0.64 | Rb 38% | 2.45 | 2.70 | 2.05 | 2.40 |
| 7 | 0.75 | Tl 32% | −1.14 | 0.73 | 0.43 | 0.01 |
| 8 | 0.81 | Hg 30% | 0.78 | −1.10 | 0.68 | 0.12 |
| 9 | 0.82 | Tl 32% | −0.23 | 0.04 | −1.30 | −0.49 |
| 10 | 0.88 | Hg 38% | 0.02 | 0.86 | 1.66 | 0.85 |
| 11 | 0.93 | Hg 37% | 3.21 | 1.07 | 1.48 | 1.92 |
| 12 | 0.96 | Au 27% | −0.26 | −0.90 | 1.15 | 0.00 |
| 13 | 0.97 | Tl 51% | −0.21 | 1.40 | 0.82 | 0.67 |
| 14 | 1.02 | Hg 33% | 0.80 | 0.22 | 0.11 | 0.38 |
| 15 | 1.08 | Tl 26% | −0.37 | −1.22 | 0.52 | −0.35 |
| 16 | 1.09 | Hg 42% | 0.56 | 0.19 | 1.69 | 0.81 |
| 17 | 1.10 | Tl 27% | 2.24 | 0.17 | 1.09 | 1.16 |
| 18 | 1.14 | Tl 28% | −1.30 | −0.16 | 1.38 | −0.03 |
| 19 | 1.16 | Tl 32% | −0.65 | 1.54 | 0.68 | 0.52 |
| 20 | 1.25 | Tl 27% | 1.40 | 1.60 | 1.23 | 1.41 |
| 21 | 1.29 | Tl 32% | 5.59 | 2.46 | 0.78 | 2.95 |
| 22 | 1.31 | Au 38% | 1.92 | 0.79 | 1.59 | 1.43 |
| 23 | 1.35 | Hg 31% | 0.41 | −0.21 | 1.90 | 0.70 |
| 24 | 1.38 | Hg 34% | 1.88 | 1.49 | 1.84 | 1.74 |
| 25 | 1.42 | Hg 27% | 1.61 | 1.01 | 0.25 | 0.96 |
| 26 | 1.43 | Rb 35% | 1.55 | 1.10 | 4.26 | 2.30 |
| 27 | 1.48 | Tl 31% | 1.09 | −0.02 | 1.35 | 0.81 |
| 28 | 1.51 | Hg 26% | 1.48 | 1.16 | 1.23 | 1.29 |
| 29 | 1.54 | Hg 26% | 0.69 | 0.17 | 0.96 | 0.61 |
| 30 | 1.57 | Hg 37% | 0.77 | −0.31 | 1.32 | 0.59 |
| 31 | 1.62 | Tl 26% | 1.96 | 2.13 | 0.77 | 1.62 |
| 32 | 1.66 | Tl 30% | 1.04 | 0.78 | 1.70 | 1.17 |
| 33 | 1.68 | Hg 37% | 0.23 | −0.06 | 1.01 | 0.40 |
| 34 | 1.73 | Tl 33% | 1.45 | 0.66 | 0.86 | 0.99 |
| 35 | 1.75 | Au 41% | 0.96 | 1.28 | 1.31 | 1.18 |
| 36 | 1.78 | Hg 36% | 2.31 | 0.91 | 0.87 | 1.37 |
| 37 | 1.81 | Hg 37% | 1.20 | 1.85 | 1.61 | 1.56 |
| 38 | 1.84 | Hg 29% | 2.73 | 0.73 | 1.72 | 1.73 |
| 39 | 1.87 | Hg 36% | 2.10 | 1.54 | 1.03 | 1.56 |
| 40 | 1.89 | Tl 26% | 1.81 | 1.39 | 1.47 | 1.56 |
| 41 | 1.95 | F 26% | 2.55 | 3.17 | 1.43 | 2.38 |
| 42 | 1.97 | Tl 25% | 2.64 | 1.74 | 1.49 | 1.96 |
| 43 | 2.02 | Rb 48% | 1.64 | 1.80 | 3.11 | 2.18 |
| 44 | 2.04 | Rb 29% | 1.96 | 1.00 | 1.78 | 1.58 |
| 45 | 2.07 | Hg 29% | 1.09 | 1.13 | 0.85 | 1.03 |
| 46 | 2.11 | Hg 30% | 1.00 | 1.45 | 1.53 | 1.33 |
| 47 | 2.15 | Rb 40% | 1.61 | 1.59 | 1.87 | 1.69 |
| 48 | 2.20 | Hg 25% | 1.68 | 1.09 | 1.23 | 1.33 |
| 49 | 2.22 | Tl 27% | 1.77 | 1.43 | 1.87 | 1.69 |
| 50 | 2.25 | Rb 31% | 1.42 | 0.92 | 1.37 | 1.24 |
| 51 | 2.29 | Rb 37% | 1.60 | 1.15 | 2.02 | 1.59 |
| 52 | 2.32 | Rb 49% | 1.06 | 2.09 | 1.21 | 1.46 |
| 53 | 2.34 | Rb 32% | 1.15 | 1.30 | 1.04 | 1.16 |
| 54 | 2.44 | Hg 38% | 1.28 | 1.72 | 1.05 | 1.35 |
| 55 | 2.45 | Au 29% | 2.27 | 2.00 | 1.41 | 1.90 |
| 56 | 2.48 | F 35% | 2.22 | 2.31 | 1.33 | 1.95 |
| 57 | 2.55 | Au 25% | 1.74 | 1.92 | 1.79 | 1.82 |
| 58 | 2.57 | Rb 35% | 1.67 | 0.95 | 1.59 | 1.40 |
| 59 | 2.60 | Au 32% | 1.47 | 1.63 | 1.26 | 1.45 |
| 60 | 2.67 | Rb 37% | 1.50 | 2.16 | 2.43 | 2.03 |
| 61 | 2.70 | Rb 37% | 1.11 | 2.57 | 2.25 | 1.97 |
| 62 | 2.74 | Au 50% | 1.09 | 1.83 | 1.67 | 1.53 |
| 63 | 2.76 | Au 27% | 1.20 | 1.63 | 1.24 | 1.36 |
| 64 | 2.84 | Rb 26% | 1.34 | 1.40 | 3.19 | 1.97 |
| 65 | 2.88 | Rb 33% | 2.32 | 1.49 | 1.79 | 1.86 |
| 66 | 2.94 | Au 25% | 1.49 | 1.63 | 1.36 | 1.49 |
| 67 | 2.98 | F 36% | 0.72 | 0.55 | 0.85 | 0.71 |
| 68 | 3.00 | Rb 23% | 0.94 | 0.84 | 1.00 | 0.93 |
| 69 | 3.02 | Au 28% | 1.59 | 1.34 | 1.12 | 1.35 |
| 70 | 3.04 | Au 27% | 0.84 | 1.55 | 1.27 | 1.22 |
| 71 | 3.07 | Rb 28% | 1.49 | 1.73 | 1.46 | 1.56 |
| 72 | 3.17 | F 26% | 1.33 | 1.49 | 1.49 | 1.44 |
| 73 | 3.19 | F 29% | 0.91 | 1.52 | 1.44 | 1.29 |
| 74 | 3.24 | F 32% | 1.41 | 1.87 | 2.63 | 1.97 |
| 75 | 3.32 | F 33% | 0.82 | 1.10 | 1.28 | 1.07 |
| 76 | 3.34 | F 37% | 0.77 | 1.90 | 2.09 | 1.59 |
| 77 | 3.36 | F 45% | 2.03 | 1.31 | 1.85 | 1.73 |
| 78 | 3.39 | F 32% | 1.56 | 1.06 | 1.66 | 1.43 |
| 79 | 3.42 | F 48% | 1.14 | 1.96 | 1.63 | 1.58 |
| 80 | 3.48 | F 42% | 2.26 | 1.55 | 1.39 | 1.73 |
| 81 | 3.51 | F 46% | 0.94 | 1.47 | 1.65 | 1.35 |
| 82 | 3.55 | F 52% | 1.46 | 1.17 | 0.98 | 1.20 |
| 83 | 3.67 | F 50% | 1.30 | 0.53 | 1.37 | 1.07 |
| 84 | 3.70 | F 48% | 1.34 | 0.65 | 1.29 | 1.09 |
| 85 | 3.75 | F 35% | 1.17 | 0.57 | 1.14 | 0.96 |
| 86 | 3.79 | F 47% | 1.14 | 1.58 | 1.92 | 1.55 |
| 87 | 3.81 | F 44% | 1.62 | 1.89 | 2.14 | 1.88 |
| 88 | 3.84 | K 36% | 1.96 | 2.08 | 1.95 | 2.00 |
| 89 | 3.89 | F 39% | 1.83 | 2.15 | 1.99 | 1.99 |
| 90 | 3.93 | F 46% | 1.31 | 1.01 | 0.88 | 1.07 |
| 91 | 3.96 | F 58% | 0.61 | 1.73 | 1.51 | 1.28 |
| 92 | 4.01 | F 52% | 1.37 | 1.35 | 1.36 | 1.36 |
| 93 | 4.03 | F 47% | 1.11 | 1.16 | 1.42 | 1.23 |
| 94 | 4.03 | F 39% | 1.11 | 1.16 | 1.42 | 1.23 |
| 95 | 4.11 | F 58% | 1.54 | 1.27 | 0.85 | 1.22 |
| 96 | 4.17 | F 51% | 1.04 | 1.47 | 0.55 | 1.02 |
| 97 | 4.22 | F 34% | 0.88 | 1.46 | 0.98 | 1.11 |
| 98 | 4.28 | F 49% | 1.47 | 1.66 | 1.30 | 1.47 |
| 99 | 4.32 | F 42% | 1.14 | 1.12 | 1.37 | 1.21 |
| 100 | 4.38 | F 41% | 0.67 | 0.86 | 1.44 | 0.99 |
| 101 | 4.42 | F 44% | 1.25 | 1.26 | 0.76 | 1.09 |
| 102 | 4.46 | F 48% | 1.14 | 1.17 | 0.67 | 0.99 |
| 103 | 4.49 | F 55% | 1.03 | 1.78 | 0.92 | 1.24 |
| 104 | 4.57 | F 61% | 0.97 | 1.55 | 1.20 | 1.24 |
| 105 | 4.60 | F 36% | 1.01 | 1.10 | 1.17 | 1.09 |
| 106 | 4.62 | Au 43% | 1.25 | 1.42 | 0.81 | 1.16 |
| 107 | 4.68 | F 51% | 0.67 | 1.42 | 1.34 | 1.14 |
| 108 | 4.72 | F 68% | 1.61 | 1.34 | 1.09 | 1.35 |
| 109 | 4.79 | F 62% | 0.37 | 1.39 | 1.28 | 1.02 |
| 110 | 4.87 | F 69% | 1.55 | 1.75 | 1.49 | 1.60 |
| 111 | 4.92 | F 52% | 1.34 | −0.23 | 0.99 | 0.70 |
| 112 | 4.96 | F 58% | 1.03 | 1.30 | 1.45 | 1.26 |
| 113 | 4.99 | F 57% | 1.50 | 0.69 | 1.13 | 1.11 |
| 114 | 5.06 | F 42% | 1.14 | 1.23 | 1.16 | 1.18 |
| 115 | 5.14 | F 44% | 1.81 | 1.35 | 0.92 | 1.36 |
| 116 | 5.16 | F 61% | 1.61 | 1.81 | 1.14 | 1.52 |
| 117 | 5.20 | F 43% | 1.62 | 1.37 | 1.08 | 1.36 |
| 118 | 5.23 | F 75% | 1.27 | 1.68 | 2.39 | 1.78 |
| 119 | 5.24 | F 63% | 1.35 | 1.55 | 1.44 | 1.45 |
| 120 | 5.35 | F 64% | 1.47 | 1.56 | 1.15 | 1.39 |
| 121 | 5.38 | Au 54% | 1.48 | 1.28 | 0.90 | 1.22 |
| 122 | 5.43 | F 62% | 1.44 | 1.17 | 1.31 | 1.30 |
| 123 | 5.48 | F 76% | 1.91 | 1.61 | 1.57 | 1.70 |
| 124 | 5.58 | F 77% | 0.75 | 1.46 | 1.53 | 1.25 |
| 125 | 5.60 | F 69% | 1.18 | 1.03 | 1.07 | 1.10 |
| 126 | 5.65 | F 63% | 1.70 | 1.02 | 0.83 | 1.18 |
| 127 | 5.70 | F 85% | 1.21 | 1.68 | 0.89 | 1.26 |
| 128 | 5.72 | Au 56% | 1.63 | 1.05 | 0.63 | 1.10 |
| 129 | 5.84 | F 83% | 1.16 | 1.10 | 1.38 | 1.22 |
| 130 | 5.92 | F 81% | 1.11 | 1.49 | 0.98 | 1.19 |
| 131 | 5.93 | F 81% | 1.18 | 1.06 | 1.42 | 1.22 |
| 132 | 6.01 | F 88% | 1.00 | 0.57 | 0.87 | 0.82 |
| 133 | 6.08 | F 88% | 1.58 | 0.77 | 0.99 | 1.11 |
| 134 | 6.19 | F 83% | 1.36 | 1.48 | 0.45 | 1.09 |
| 135 | 6.30 | F 85% | 1.35 | 1.67 | 0.68 | 1.23 |
| 136 | 6.33 | F 86% | 1.54 | 1.46 | 0.90 | 1.30 |
| 137 | 6.40 | F 93% | 1.14 | 1.87 | 2.08 | 1.70 |
| 138 | 6.51 | F 84% | 0.98 | 0.97 | 0.77 | 0.91 |
| 139 | 6.53 | F 87% | 2.04 | 0.97 | 0.63 | 1.21 |
| 140 | 6.55 | F 85% | 1.82 | 0.95 | 1.19 | 1.32 |
| 141 | 6.58 | F 85% | 1.23 | 1.37 | 0.55 | 1.05 |
| 142 | 6.67 | F 89% | 1.42 | 0.54 | 1.05 | 1.00 |
| 143 | 6.71 | F 86% | 1.00 | 1.29 | 1.42 | 1.24 |
| 144 | 6.75 | F 88% | 1.02 | 1.31 | 1.46 | 1.26 |
| 145 | 6.83 | F 75% | 1.31 | 1.11 | 0.82 | 1.08 |
| 146 | 6.95 | F 87% | 1.25 | 0.97 | 0.61 | 0.94 |
| 147 | 7.06 | F 87% | 1.39 | 1.00 | 1.14 | 1.18 |
| 148 | 7.16 | F 90% | 1.25 | 0.83 | 1.02 | 1.03 |
| 149 | 7.17 | F 89% | 1.21 | 0.62 | 0.84 | 0.89 |
| 150 | 7.24 | F 89% | 0.88 | 1.32 | 0.90 | 1.03 |
| 151 | 7.36 | F 90% | 1.04 | 1.24 | 1.13 | 1.14 |
| 152 | 7.46 | F 92% | 0.80 | 1.17 | 1.27 | 1.08 |
| 153 | 7.49 | F 91% | 0.22 | 1.18 | 1.42 | 0.94 |
| 154 | 7.52 | F 88% | 0.98 | 1.33 | 1.12 | 1.14 |
| 155 | 7.61 | F 90% | 0.51 | 2.21 | 0.43 | 1.05 |
| 156 | 7.67 | F 91% | 1.24 | 0.64 | 1.07 | 0.99 |
| 157 | 7.71 | F 87% | 1.08 | 0.65 | 0.65 | 0.80 |
| 158 | 7.77 | F 88% | 1.05 | 1.38 | 0.51 | 0.98 |
| 159 | 7.84 | F 87% | 1.99 | 0.56 | 0.45 | 1.00 |
| 160 | 7.99 | F 93% | 1.11 | 0.46 | 0.40 | 0.66 |
| 161 | 8.21 | F 82% | 1.07 | 0.84 | 1.02 | 0.97 |
| 162 | 8.33 | F 88% | 0.99 | 1.25 | 1.13 | 1.12 |
| 163 | 8.61 | F 90% | 0.89 | 1.36 | 0.93 | 1.06 |
| 164 | 8.66 | F 94% | 0.63 | 0.20 | 0.54 | 0.46 |
| 165 | 8.78 | F 95% | 0.69 | 1.41 | 0.89 | 1.00 |
| 166 | 8.80 | F 93% | 1.27 | 1.59 | 1.11 | 1.32 |
| 167 | 9.04 | F 94% | 1.03 | 0.58 | 0.41 | 0.67 |
| 168 | 9.05 | F 93% | 1.04 | 0.85 | 1.15 | 1.02 |
| 169 | 9.23 | F 97% | 0.35 | 0.38 | 0.92 | 0.55 |
| 170 | 9.37 | F 94% | 1.02 | 0.99 | 1.32 | 1.11 |
| 171 | 9.42 | F 92% | 1.44 | 0.48 | 1.01 | 0.98 |
| 172 | 9.58 | F 94% | 0.29 | 0.52 | 1.32 | 0.71 |
| 173 | 9.63 | F 96% | 0.67 | 0.80 | 1.16 | 0.88 |
| 174 | 9.82 | F 96% | 0.69 | 1.07 | 0.87 | 0.88 |
| 175 | 9.87 | F 92% | 0.48 | 0.73 | 1.12 | 0.78 |
| 176 | 10.08 | F 97% | 2.12 | 0.73 | 0.32 | 1.06 |
| 177 | 10.27 | F 92% | 0.72 | 1.53 | 0.59 | 0.95 |
| 178 | 10.43 | F 93% | 0.39 | 0.76 | 0.43 | 0.53 |
| 179 | 10.67 | F 91% | 0.35 | 0.67 | 0.54 | 0.52 |
| 180 | 11.10 | F 94% | 0.24 | 0.11 | 0.58 | 0.31 |
| 181 | 11.13 | F 90% | 0.33 | 0.58 | 0.58 | 0.50 |
| 182 | 11.30 | F 92% | 0.48 | 0.55 | 0.74 | 0.59 |
| 183 | 11.33 | F 91% | 0.56 | 0.66 | 1.05 | 0.76 |
| 184 | 11.59 | F 91% | 0.26 | 0.61 | 0.73 | 0.53 |
| 185 | 11.67 | F 91% | 0.55 | 0.59 | 0.46 | 0.53 |
| 186 | 12.11 | F 90% | 0.48 | 0.44 | 1.12 | 0.68 |
| 187 | 12.26 | F 91% | 0.33 | 0.26 | 0.69 | 0.43 |
| 188 | 12.79 | F 89% | 0.63 | 0.50 | 0.83 | 0.66 |
| 189 | 13.04 | F 89% | 0.63 | 0.35 | 0.95 | 0.64 |
| 190 | 13.19 | F 90% | 0.56 | 0.55 | 0.77 | 0.63 |
| 191 | 14.01 | F 99% | 0.49 | 0.32 | 0.63 | 0.48 |
| 192 | 14.51 | F 99% | 0.55 | 0.61 | 0.77 | 0.64 |

Over the whole mesh, with the branches numbered by frequency at each wave vector:

| Branch | Range (THz) | Mean γ | Its standard deviation | Heat capacity at 300 K (k) | Mostly |
| --- | --- | --- | --- | --- | --- |
| 1 | 0.13 to 0.51 | −2.32 | 1.97 | 1.000 | Au 27% |
| 2 | 0.15 to 0.61 | −1.43 | 1.48 | 1.000 | Hg 28% |
| 3 | 0.27 to 0.66 | −1.51 | 1.54 | 0.999 | Hg 32% |
| 4 | 0.50 to 0.73 | −1.21 | 2.03 | 0.999 | Hg 32% |
| 5 | 0.57 to 0.82 | −1.08 | 1.41 | 0.999 | Hg 32% |
| 6 | 0.63 to 0.85 | 0.23 | 1.10 | 0.999 | Hg 31% |
| 7 | 0.72 to 0.89 | 0.29 | 0.79 | 0.999 | Hg 31% |
| 8 | 0.77 to 0.93 | 0.42 | 0.74 | 0.998 | Hg 33% |
| 9 | 0.82 to 0.95 | 0.37 | 0.69 | 0.998 | Hg 32% |
| 10 | 0.87 to 0.98 | 0.60 | 0.77 | 0.998 | Hg 32% |
| 11 | 0.89 to 1.03 | 0.59 | 0.68 | 0.998 | Hg 30% |
| 12 | 0.93 to 1.06 | 0.56 | 0.56 | 0.998 | Tl 30% |
| 13 | 0.96 to 1.09 | 0.64 | 0.55 | 0.998 | Tl 30% |
| 14 | 1.00 to 1.14 | 0.69 | 0.54 | 0.998 | Hg 32% |
| 15 | 1.02 to 1.16 | 0.76 | 0.62 | 0.997 | Hg 27% |
| 16 | 1.08 to 1.19 | 0.89 | 0.51 | 0.997 | Hg 27% |
| 17 | 1.11 to 1.21 | 0.93 | 0.49 | 0.997 | Hg 30% |
| 18 | 1.14 to 1.24 | 0.99 | 0.41 | 0.997 | Hg 29% |
| 19 | 1.16 to 1.27 | 1.05 | 0.46 | 0.997 | Hg 28% |
| 20 | 1.21 to 1.31 | 1.29 | 0.53 | 0.997 | Tl 26% |
| 21 | 1.26 to 1.35 | 1.27 | 0.53 | 0.996 | Tl 28% |
| 22 | 1.30 to 1.37 | 1.26 | 0.49 | 0.996 | Hg 27% |
| 23 | 1.34 to 1.40 | 1.30 | 0.41 | 0.996 | Hg 26% |
| 24 | 1.37 to 1.42 | 1.34 | 0.44 | 0.996 | Tl 26% |
| 25 | 1.40 to 1.46 | 1.34 | 0.37 | 0.996 | Hg 26% |
| 26 | 1.42 to 1.48 | 1.26 | 0.34 | 0.996 | Hg 26% |
| 27 | 1.44 to 1.51 | 1.23 | 0.32 | 0.995 | Tl 26% |
| 28 | 1.47 to 1.54 | 1.22 | 0.31 | 0.995 | Tl 26% |
| 29 | 1.50 to 1.58 | 1.23 | 0.39 | 0.995 | Tl 25% |
| 30 | 1.53 to 1.61 | 1.13 | 0.39 | 0.995 | Tl 27% |
| 31 | 1.58 to 1.65 | 1.16 | 0.29 | 0.994 | Tl 26% |
| 32 | 1.63 to 1.68 | 1.13 | 0.31 | 0.994 | Tl 25% |
| 33 | 1.65 to 1.72 | 1.13 | 0.29 | 0.994 | Hg 24% |
| 34 | 1.69 to 1.75 | 1.25 | 0.32 | 0.994 | Tl 23% |
| 35 | 1.71 to 1.78 | 1.31 | 0.26 | 0.993 | Hg 24% |
| 36 | 1.74 to 1.81 | 1.31 | 0.30 | 0.993 | Hg 24% |
| 37 | 1.76 to 1.85 | 1.40 | 0.27 | 0.993 | Hg 25% |
| 38 | 1.79 to 1.87 | 1.38 | 0.25 | 0.993 | Hg 24% |
| 39 | 1.85 to 1.91 | 1.36 | 0.24 | 0.993 | Hg 25% |
| 40 | 1.88 to 1.94 | 1.49 | 0.30 | 0.992 | Rb 25% |
| 41 | 1.90 to 1.99 | 1.57 | 0.29 | 0.992 | Rb 23% |
| 42 | 1.95 to 2.01 | 1.56 | 0.29 | 0.992 | Rb 25% |
| 43 | 1.98 to 2.04 | 1.42 | 0.29 | 0.991 | Rb 24% |
| 44 | 2.01 to 2.07 | 1.39 | 0.27 | 0.991 | Rb 26% |
| 45 | 2.03 to 2.10 | 1.40 | 0.25 | 0.991 | Rb 26% |
| 46 | 2.07 to 2.13 | 1.53 | 0.22 | 0.991 | Rb 29% |
| 47 | 2.11 to 2.17 | 1.58 | 0.21 | 0.990 | Rb 30% |
| 48 | 2.13 to 2.20 | 1.54 | 0.21 | 0.990 | Rb 28% |
| 49 | 2.16 to 2.24 | 1.49 | 0.22 | 0.990 | Rb 29% |
| 50 | 2.20 to 2.27 | 1.56 | 0.19 | 0.989 | Rb 29% |
| 51 | 2.24 to 2.32 | 1.56 | 0.22 | 0.989 | Rb 28% |
| 52 | 2.28 to 2.34 | 1.61 | 0.18 | 0.989 | Rb 31% |
| 53 | 2.32 to 2.40 | 1.57 | 0.17 | 0.988 | Rb 28% |
| 54 | 2.37 to 2.45 | 1.55 | 0.17 | 0.988 | Rb 24% |
| 55 | 2.41 to 2.49 | 1.59 | 0.20 | 0.987 | Rb 24% |
| 56 | 2.44 to 2.53 | 1.65 | 0.22 | 0.987 | Rb 26% |
| 57 | 2.46 to 2.56 | 1.53 | 0.22 | 0.987 | Rb 24% |
| 58 | 2.51 to 2.60 | 1.41 | 0.18 | 0.986 | Rb 24% |
| 59 | 2.56 to 2.64 | 1.46 | 0.24 | 0.986 | Rb 25% |
| 60 | 2.59 to 2.68 | 1.52 | 0.28 | 0.985 | Rb 28% |
| 61 | 2.63 to 2.73 | 1.51 | 0.25 | 0.985 | Rb 27% |
| 62 | 2.68 to 2.76 | 1.48 | 0.22 | 0.984 | Rb 26% |
| 63 | 2.71 to 2.79 | 1.44 | 0.29 | 0.984 | Rb 28% |
| 64 | 2.75 to 2.86 | 1.41 | 0.17 | 0.983 | Rb 22% |
| 65 | 2.79 to 2.89 | 1.47 | 0.19 | 0.983 | Rb 23% |
| 66 | 2.83 to 2.94 | 1.41 | 0.19 | 0.983 | F 23% |
| 67 | 2.88 to 2.98 | 1.39 | 0.20 | 0.982 | F 24% |
| 68 | 2.93 to 3.01 | 1.34 | 0.15 | 0.981 | F 25% |
| 69 | 2.96 to 3.06 | 1.39 | 0.19 | 0.981 | F 27% |
| 70 | 3.00 to 3.10 | 1.37 | 0.13 | 0.980 | F 28% |
| 71 | 3.01 to 3.14 | 1.34 | 0.16 | 0.980 | F 29% |
| 72 | 3.10 to 3.20 | 1.32 | 0.14 | 0.979 | F 32% |
| 73 | 3.13 to 3.25 | 1.40 | 0.21 | 0.979 | F 33% |
| 74 | 3.19 to 3.28 | 1.55 | 0.22 | 0.978 | F 35% |
| 75 | 3.24 to 3.33 | 1.57 | 0.22 | 0.977 | F 37% |
| 76 | 3.27 to 3.35 | 1.55 | 0.21 | 0.977 | F 40% |
| 77 | 3.31 to 3.39 | 1.51 | 0.18 | 0.976 | F 40% |
| 78 | 3.36 to 3.42 | 1.45 | 0.17 | 0.976 | F 42% |
| 79 | 3.38 to 3.45 | 1.34 | 0.15 | 0.975 | F 44% |
| 80 | 3.41 to 3.51 | 1.48 | 0.16 | 0.975 | F 47% |
| 81 | 3.45 to 3.57 | 1.52 | 0.17 | 0.974 | F 47% |
| 82 | 3.50 to 3.60 | 1.52 | 0.22 | 0.974 | F 43% |
| 83 | 3.55 to 3.66 | 1.41 | 0.24 | 0.973 | F 39% |
| 84 | 3.59 to 3.70 | 1.45 | 0.22 | 0.972 | F 43% |
| 85 | 3.64 to 3.75 | 1.43 | 0.15 | 0.972 | F 42% |
| 86 | 3.68 to 3.79 | 1.49 | 0.16 | 0.971 | F 44% |
| 87 | 3.72 to 3.82 | 1.52 | 0.26 | 0.970 | F 46% |
| 88 | 3.78 to 3.87 | 1.83 | 0.41 | 0.969 | F 42% |
| 89 | 3.81 to 3.91 | 1.73 | 0.43 | 0.969 | F 43% |
| 90 | 3.85 to 3.93 | 1.27 | 0.23 | 0.968 | F 50% |
| 91 | 3.89 to 3.98 | 1.28 | 0.22 | 0.968 | F 47% |
| 92 | 3.93 to 4.02 | 1.36 | 0.29 | 0.967 | F 48% |
| 93 | 3.97 to 4.06 | 1.28 | 0.17 | 0.966 | F 51% |
| 94 | 4.04 to 4.12 | 1.26 | 0.17 | 0.965 | F 47% |
| 95 | 4.09 to 4.17 | 1.21 | 0.19 | 0.965 | F 47% |
| 96 | 4.12 to 4.23 | 1.19 | 0.17 | 0.964 | F 49% |
| 97 | 4.16 to 4.29 | 1.18 | 0.16 | 0.963 | F 43% |
| 98 | 4.23 to 4.32 | 1.21 | 0.14 | 0.962 | F 43% |
| 99 | 4.28 to 4.37 | 1.21 | 0.15 | 0.961 | F 43% |
| 100 | 4.32 to 4.41 | 1.22 | 0.16 | 0.960 | F 42% |
| 101 | 4.39 to 4.44 | 1.21 | 0.13 | 0.959 | F 43% |
| 102 | 4.41 to 4.50 | 1.29 | 0.19 | 0.959 | F 48% |
| 103 | 4.47 to 4.58 | 1.07 | 0.19 | 0.957 | F 50% |
| 104 | 4.53 to 4.62 | 1.21 | 0.18 | 0.957 | F 49% |
| 105 | 4.57 to 4.65 | 1.19 | 0.13 | 0.956 | F 48% |
| 106 | 4.62 to 4.72 | 1.15 | 0.16 | 0.955 | F 50% |
| 107 | 4.67 to 4.74 | 1.17 | 0.17 | 0.954 | F 51% |
| 108 | 4.72 to 4.82 | 1.26 | 0.19 | 0.953 | F 53% |
| 109 | 4.76 to 4.85 | 1.26 | 0.17 | 0.952 | F 54% |
| 110 | 4.80 to 4.90 | 1.13 | 0.19 | 0.951 | F 54% |
| 111 | 4.85 to 4.95 | 1.16 | 0.22 | 0.950 | F 53% |
| 112 | 4.93 to 4.98 | 1.24 | 0.11 | 0.949 | F 50% |
| 113 | 4.97 to 5.03 | 1.28 | 0.14 | 0.948 | F 53% |
| 114 | 5.01 to 5.08 | 1.29 | 0.12 | 0.947 | F 52% |
| 115 | 5.08 to 5.15 | 1.42 | 0.14 | 0.946 | F 55% |
| 116 | 5.11 to 5.19 | 1.42 | 0.12 | 0.945 | F 41% |
| 117 | 5.16 to 5.22 | 1.51 | 0.12 | 0.944 | F 55% |
| 118 | 5.21 to 5.28 | 1.53 | 0.18 | 0.943 | F 61% |
| 119 | 5.25 to 5.35 | 1.34 | 0.09 | 0.942 | F 47% |
| 120 | 5.32 to 5.42 | 1.34 | 0.11 | 0.940 | F 65% |
| 121 | 5.38 to 5.55 | 1.30 | 0.10 | 0.939 | F 63% |
| 122 | 5.42 to 5.61 | 1.29 | 0.10 | 0.938 | F 68% |
| 123 | 5.48 to 5.64 | 1.31 | 0.12 | 0.937 | F 68% |
| 124 | 5.52 to 5.69 | 1.34 | 0.13 | 0.935 | F 70% |
| 125 | 5.57 to 5.73 | 1.23 | 0.12 | 0.934 | F 71% |
| 126 | 5.64 to 5.78 | 1.26 | 0.06 | 0.933 | F 64% |
| 127 | 5.70 to 5.82 | 1.22 | 0.09 | 0.932 | F 64% |
| 128 | 5.72 to 5.85 | 1.21 | 0.09 | 0.931 | F 74% |
| 129 | 5.83 to 5.91 | 1.17 | 0.07 | 0.930 | F 81% |
| 130 | 5.88 to 5.98 | 1.17 | 0.10 | 0.928 | F 82% |
| 131 | 5.92 to 6.00 | 1.22 | 0.11 | 0.927 | F 83% |
| 132 | 5.98 to 6.09 | 1.16 | 0.19 | 0.926 | F 84% |
| 133 | 6.07 to 6.15 | 1.11 | 0.15 | 0.924 | F 85% |
| 134 | 6.14 to 6.22 | 1.13 | 0.10 | 0.922 | F 83% |
| 135 | 6.29 to 6.32 | 1.20 | 0.05 | 0.919 | F 86% |
| 136 | 6.31 to 6.35 | 1.30 | 0.09 | 0.919 | F 85% |
| 137 | 6.35 to 6.44 | 1.36 | 0.18 | 0.917 | F 89% |
| 138 | 6.40 to 6.51 | 1.09 | 0.19 | 0.916 | F 86% |
| 139 | 6.44 to 6.53 | 1.06 | 0.12 | 0.915 | F 87% |
| 140 | 6.52 to 6.57 | 1.15 | 0.11 | 0.913 | F 85% |
| 141 | 6.56 to 6.63 | 1.13 | 0.11 | 0.912 | F 85% |
| 142 | 6.61 to 6.68 | 1.20 | 0.10 | 0.911 | F 89% |
| 143 | 6.68 to 6.76 | 1.09 | 0.07 | 0.909 | F 86% |
| 144 | 6.75 to 6.84 | 1.18 | 0.10 | 0.907 | F 85% |
| 145 | 6.83 to 6.91 | 1.03 | 0.10 | 0.905 | F 84% |
| 146 | 6.87 to 6.98 | 1.14 | 0.10 | 0.904 | F 85% |
| 147 | 6.98 to 7.09 | 1.13 | 0.11 | 0.901 | F 91% |
| 148 | 7.03 to 7.16 | 1.02 | 0.20 | 0.899 | F 90% |
| 149 | 7.09 to 7.22 | 1.00 | 0.22 | 0.898 | F 88% |
| 150 | 7.16 to 7.26 | 0.95 | 0.18 | 0.896 | F 87% |
| 151 | 7.23 to 7.37 | 1.15 | 0.25 | 0.894 | F 88% |
| 152 | 7.30 to 7.50 | 1.22 | 0.17 | 0.891 | F 90% |
| 153 | 7.42 to 7.54 | 1.09 | 0.11 | 0.889 | F 90% |
| 154 | 7.51 to 7.61 | 0.94 | 0.11 | 0.886 | F 90% |
| 155 | 7.57 to 7.65 | 0.67 | 0.32 | 0.885 | F 89% |
| 156 | 7.63 to 7.70 | 0.92 | 0.17 | 0.884 | F 89% |
| 157 | 7.70 to 7.76 | 0.88 | 0.21 | 0.882 | F 90% |
| 158 | 7.78 to 7.88 | 1.10 | 0.28 | 0.879 | F 89% |
| 159 | 7.82 to 7.97 | 0.90 | 0.16 | 0.877 | F 89% |
| 160 | 7.98 to 8.04 | 0.52 | 0.07 | 0.874 | F 92% |
| 161 | 8.22 to 8.32 | 1.14 | 0.12 | 0.866 | F 78% |
| 162 | 8.30 to 8.45 | 1.12 | 0.06 | 0.863 | F 91% |
| 163 | 8.47 to 8.61 | 0.95 | 0.07 | 0.858 | F 88% |
| 164 | 8.66 to 8.74 | 0.57 | 0.10 | 0.853 | F 94% |
| 165 | 8.73 to 8.80 | 1.43 | 0.15 | 0.851 | F 93% |
| 166 | 8.79 to 8.89 | 0.88 | 0.14 | 0.849 | F 94% |
| 167 | 8.88 to 9.04 | 0.83 | 0.14 | 0.845 | F 93% |
| 168 | 9.03 to 9.18 | 0.96 | 0.08 | 0.840 | F 94% |
| 169 | 9.17 to 9.29 | 0.88 | 0.16 | 0.836 | F 94% |
| 170 | 9.28 to 9.42 | 0.84 | 0.12 | 0.833 | F 94% |
| 171 | 9.41 to 9.48 | 0.82 | 0.12 | 0.830 | F 94% |
| 172 | 9.54 to 9.66 | 0.82 | 0.07 | 0.824 | F 95% |
| 173 | 9.61 to 9.81 | 0.81 | 0.04 | 0.821 | F 95% |
| 174 | 9.78 to 9.89 | 0.85 | 0.03 | 0.817 | F 96% |
| 175 | 9.87 to 10.02 | 0.77 | 0.11 | 0.813 | F 93% |
| 176 | 10.10 to 10.33 | 0.90 | 0.13 | 0.804 | F 94% |
| 177 | 10.27 to 10.44 | 0.77 | 0.20 | 0.799 | F 93% |
| 178 | 10.41 to 10.53 | 0.63 | 0.13 | 0.796 | F 92% |
| 179 | 10.53 to 10.69 | 0.70 | 0.21 | 0.791 | F 93% |
| 180 | 10.85 to 11.10 | 0.57 | 0.09 | 0.780 | F 90% |
| 181 | 11.10 to 11.13 | 0.26 | 0.05 | 0.773 | F 93% |
| 182 | 11.16 to 11.30 | 0.54 | 0.08 | 0.770 | F 92% |
| 183 | 11.34 to 11.47 | 0.76 | 0.02 | 0.762 | F 91% |
| 184 | 11.56 to 11.65 | 0.49 | 0.05 | 0.756 | F 91% |
| 185 | 11.66 to 11.76 | 0.56 | 0.02 | 0.752 | F 91% |
| 186 | 12.07 to 12.13 | 0.65 | 0.01 | 0.739 | F 90% |
| 187 | 12.21 to 12.34 | 0.51 | 0.05 | 0.733 | F 90% |
| 188 | 12.38 to 12.78 | 0.48 | 0.09 | 0.722 | F 91% |
| 189 | 12.86 to 13.05 | 0.73 | 0.06 | 0.708 | F 89% |
| 190 | 13.01 to 13.21 | 0.70 | 0.03 | 0.702 | F 88% |
| 191 | 14.01 to 14.02 | 0.48 | 0.00 | 0.669 | F 99% |
| 192 | 14.51 to 14.56 | 0.66 | 0.01 | 0.649 | F 99% |

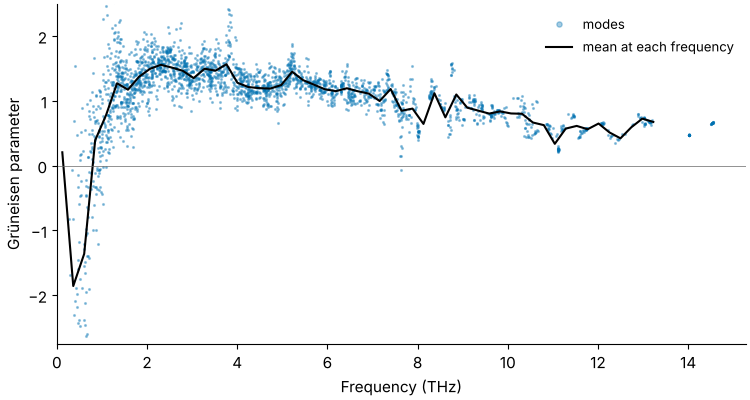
The volume Grüneisen parameters of 2,500 modes of S103 picked at random from the mesh, of which 22 lie outside the plot. A positive one softens as the crystal swells. Modes with a negative one hold 3.5% of the heat capacity at 300 K.

#### Expansion to first order

Warming at a fixed cell builds up a thermal pressure, positive in compression, whose slope with temperature is Σ c·γᵢ/V over the modes, where c is a mode's heat capacity. Letting the cell yield turns that into α = S·Σ c·γ/V. At 300 K, Cv = 2.8018 k per atom and V = 18.926 Å³ per atom, so Cv/V = 2.0439 MPa/K.

| Direction | γ, weighted by heat capacity | Thermal pressure's slope (MPa/K) | α (10⁻⁶/K) |
| --- | --- | --- | --- |
| xx | 1.072 | 2.191 | 13.88 |
| yy | 1.036 | 2.117 | 22.51 |
| zz | 1.192 | 2.436 | 27.76 |
| yz | 0.087 | 0.177 | 1.38 |
| xz | −0.302 | −0.618 | −56.71 |
| xy | 0.108 | 0.220 | 35.19 |

The first three add up to a volume coefficient of 64.2×10⁻⁶/K, and the shears are engineering strains. The tensor's principal values are −14.2, 24.5, 53.8×10⁻⁶/K. Zero-point motion alone swells the static cell by 0.80% in volume. The heat capacity at constant pressure adds T·V·α·C·α, which is 0.0776 k per atom at 300 K.

| T (K) | γ = αBV/Cv | α along a (10⁻⁶/K) | along b | along c | α volume | Volume over the static one (%) | Cp (J/(K mol of atoms)) |
| --- | --- | --- | --- | --- | --- | --- | --- |
| 30 | 0.576 | 1.06 | 1.31 | 10.65 | 8.47 | 0.803 | 5.456 |
| 40 | 0.777 | 2.52 | 3.72 | 15.12 | 15.94 | 0.815 | 7.616 |
| 50 | 0.884 | 3.89 | 6.05 | 18.97 | 22.76 | 0.834 | 9.566 |
| 75 | 0.992 | 6.91 | 10.81 | 25.90 | 36.09 | 0.909 | 13.549 |
| 100 | 1.021 | 9.14 | 14.06 | 30.20 | 44.97 | 1.011 | 16.445 |
| 125 | 1.028 | 10.65 | 16.23 | 32.99 | 50.91 | 1.131 | 18.533 |
| 150 | 1.028 | 11.68 | 17.69 | 34.89 | 54.97 | 1.264 | 20.050 |
| 200 | 1.025 | 12.89 | 19.43 | 37.19 | 59.88 | 1.552 | 22.016 |
| 250 | 1.022 | 13.53 | 20.36 | 38.46 | 62.56 | 1.859 | 23.184 |
| 300 | 1.020 | 13.90 | 20.90 | 39.22 | 64.16 | 2.176 | 23.941 |
| 350 | 1.018 | 14.14 | 21.24 | 39.71 | 65.17 | 2.500 | 24.473 |
| 400 | 1.017 | 14.29 | 21.47 | 40.04 | 65.86 | 2.827 | 24.872 |
| 450 | 1.016 | 14.40 | 21.63 | 40.27 | 66.34 | 3.158 | 25.189 |
| 500 | 1.016 | 14.48 | 21.75 | 40.44 | 66.69 | 3.491 | 25.454 |
| 600 | 1.015 | 14.58 | 21.90 | 40.67 | 67.15 | 4.160 | 25.886 |

Under 30 K the mesh is too coarse for the few modes that count. By 700 K the strain from warming has passed 1.7% in the mean or 3% in one direction, and a theory of first order gives no value.

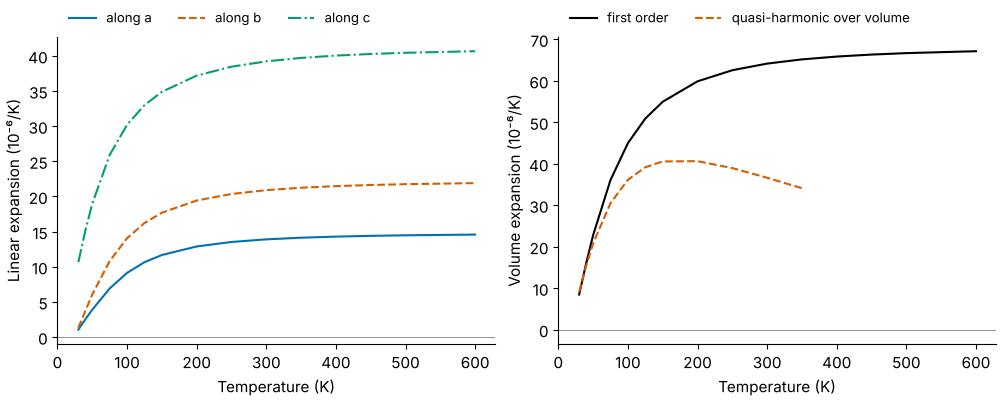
The coefficients of thermal expansion of S103, along the conventional cell's axes to first order (left) and of its volume (right). The first-order curves end before the strain from warming passes 1.7% in the mean or 3% in one direction. The quasi-harmonic curve ends where its least free energy leaves the volumes in the fit, or at 1,000 K.

#### The quasi-harmonic approximation over volume

At each of these volumes the cell's shape and the atoms were relaxed in the static potential, and the phonons were calculated again. Energies are in meV per atom, the static one being measured from the static minimum.

| Change (%) | Volume (Å³/atom) | Static energy | Static pressure (GPa) | Lowest mode (THz) | Mean (THz) | Phonons' free energy at 0 K | 300 K | 600 K | 900 K | In the fit |
| --- | --- | --- | --- | --- | --- | --- | --- | --- | --- | --- |
| −3.5 | 18.263 | 2.25 | 1.259 | 0.13 | 5.089 | 31.57 | −32.98 | −177.97 | −362.57 | no |
| −2.0 | 18.547 | 0.81 | 0.707 | 0.14 | 4.985 | 30.93 | −34.66 | −181.17 | −367.31 | yes |
| −1.0 | 18.737 | 0.20 | 0.337 | 0.14 | 4.930 | 30.58 | −35.60 | −182.95 | −369.96 | yes |
| 0.0 | 18.926 | 0.00 | 0.000 | 0.13 | 4.877 | 30.26 | −36.56 | −184.81 | −372.72 | yes |
| 1.0 | 19.115 | 0.19 | −0.312 | 0.13 | 4.828 | 29.95 | −37.45 | −186.50 | −375.25 | yes |
| 2.0 | 19.304 | 0.69 | −0.538 | 0.12 | 4.799 | 29.77 | −37.88 | −187.33 | −376.47 | yes |
| 3.5 | 19.588 | 1.56 | −0.821 | 0.31i | 4.743 | 29.43 | −38.54 | −188.20 | −377.42 | no |
| 5.0 | 19.872 | 3.36 | −1.200 | 0.26i | 4.679 | 29.03 | −39.97 | −190.99 | −381.62 | no |
| 7.0 | 20.251 | 6.73 | −1.635 | 0.23i | 4.603 | 28.55 | −41.62 | −194.20 | −386.41 | no |
| 9.5 | 20.724 | 12.25 | −2.092 | 0.32i | 4.514 | 28.01 | −43.43 | −197.64 | −391.47 | no |

Modes that are imaginary or under 0.1 THz are left out of the sums, and take their entropy with them. So the fit uses the longest run of volumes round the static one in which a real lowest mode keeps a third of its frequency, the share that is left out changes by under 0.05%, the cell relaxed, and the results lie on smooth curves.

The static energy is fitted by a third-order Birch–Murnaghan curve, which gives the calculated pressures within 0.02 GPa, and the phonons' free energy by a parabola, which misses it at 300 K by at most 0.110 meV per atom. Their sum F is least at the equilibrium volume. There B = V·∂²F/∂V², α = (∂s/∂V)/B with s the entropy, and Cp = Cv + T·V·B·α².

| T (K) | Volume (Å³/atom) | B (GPa) | α volume (10⁻⁶/K) | The same to first order | Cp (J/(K mol of atoms)) |
| --- | --- | --- | --- | --- | --- |
| 0 | 19.0623 | 32.9 | 0.0 | 0.0 | 0.000 |
| 50 | 19.0691 | 33.1 | 20.8 | 22.8 | 9.625 |
| 75 | 19.0816 | 33.3 | 30.5 | 36.1 | 13.590 |
| 100 | 19.0975 | 33.7 | 36.1 | 45.0 | 16.452 |
| 125 | 19.1157 | 34.1 | 39.2 | 50.9 | 18.497 |
| 150 | 19.1348 | 34.6 | 40.6 | 55.0 | 19.966 |
| 200 | 19.1738 | 35.7 | 40.6 | 59.9 | 21.825 |
| 250 | 19.2122 | 36.9 | 39.0 | 62.6 | 22.878 |
| 300 | 19.2485 | 38.2 | 36.6 | 64.2 | 23.514 |
| 350 | 19.2826 | 39.7 | 34.1 | 65.2 | 23.922 |

By 400 K the least free energy has left the volumes in the fit, and no value is given.

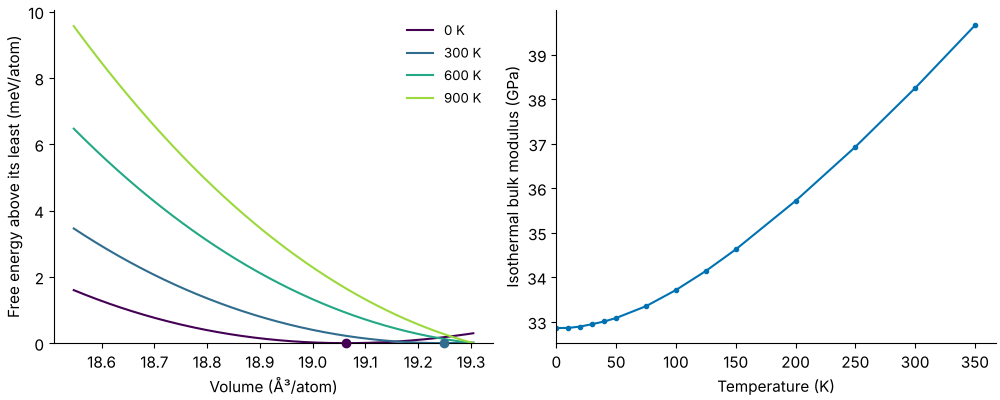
The fitted quasi-harmonic free energy of S103 against volume, each curve measured from its own lowest value, with a dot on each minimum that lies inside the range (left). The bulk modulus is the curvature at the minimum (right).

#### Error bars

A repeat of S103 in a supercell of 960 atoms had atoms that moved by 0.48 Å under one sign of the yy strain and 0.05 Å under the other, and so fell into another minimum, so it gives no value, and the results are sensitive to those settings.

The fit over volume was repeated without an outer volume.

| Fit | B (GPa) | α volume (10⁻⁶/K) |
| --- | --- | --- |
| All volumes | 38.25 | 36.63 |
| Without the smallest | 46.94 | 26.34 |

| Value | Source | Arithmetic | Change |
| --- | --- | --- | --- |
| Volume expansion, first order (10⁻⁶/K) | the two theories | 36.63 − 64.16 | −27.53 |
| Volume expansion, quasi-harmonic over volume (10⁻⁶/K) | the two theories | 64.16 − 36.63 | 27.53 |
| Volume expansion, quasi-harmonic over volume (10⁻⁶/K) | the fit's range | 26.34 − 36.63 | −10.29 |
| Grüneisen parameter, αBV/Cv | the two theories | −27.53 × 0.0159, which is BV/Cv in 10⁶ K | −0.44 |
| Cp (J/(K mol of atoms)) | the expansion's bar | 2 × 27.53/92.51 × 0.65, which is Cp − Cv; 92.51 is the sum of the principal expansions without their signs | 0.39 |
| Bulk modulus, quasi-harmonic over volume (GPa) | the fit's range | 46.94 − 38.25 | 8.69 |

A value's bar is the root of the sum of the squares of its changes, and at least one in the last place that is printed.

### The polymorph's values

| At 300 K | Value | Error bar | The bar covers |
| --- | --- | --- | --- |
| Volume expansion, first order (10⁻⁶/K) | 64.2 | ±27.5 | the two theories |
| Volume expansion, quasi-harmonic over volume (10⁻⁶/K) | 36.6 | ±29.4 | the two theories; the fit's range |
| Grüneisen parameter, αBV/Cv | 1.02 | ±0.44 | the two theories |
| Cp (J/(K mol of atoms)) | 23.94 | ±0.39 | the expansion's bar |
| Vibrational entropy (J/(K mol of atoms)) | 38.47 | not calculated | nothing |
| Static bulk modulus (GPa) | 32.5 | not calculated | nothing |
| Bulk modulus, quasi-harmonic over volume (GPa) | 38.2 | ±8.7 | the fit's range |
| Cp (J/(g K)) | 0.286 | ±0.005 | the expansion's bar |
| Debye temperature of the hot limit, from the mean square frequency (K) | 363 | not calculated | nothing |

The linear expansion of S103 at 300 K, to first order and in 10⁻⁶/K, is:

| Run | Along a | Along b | Along c | Least principal value | Middle | Greatest |
| --- | --- | --- | --- | --- | --- | --- |
| Main | 13.9 | 20.9 | 39.2 | −14.2 | 24.5 | 53.8 |

As a test, six supercells were drawn from the harmonic phonons' own distribution of displacements, with zero-point motion. This is the rms force that the harmonic constants miss in them, as a share of the whole, at the first of 100, 300 and 600 K where it passes 40%. The test's supercell is smaller than the phonons', and has harmonic constants of its own. A large share need not shift an element's mean frequency much.

| T (K) | All atoms of S103 | F | K | Rb | Au | Hg | Tl |
| --- | --- | --- | --- | --- | --- | --- | --- |
| 300 | 50% | 52% | 52% | 52% | 35% | 56% | 48% |

No bar covers anharmonicity beyond the quasi-harmonic level or the functional's error. A repeat of S103 in a supercell of 960 atoms had atoms that moved by 0.48 Å under one sign of the yy strain and 0.05 Å under the other, and so fell into another minimum, so it gives no value, and the results are sensitive to those settings. In S103 50% of the rms force at 300 K isn't harmonic, so its values at that temperature and above are rough. No separate long-range electric term is added to the phonons, so the splitting of longitudinal from transverse optical modes is missing at Γ and rough near it. Values above room temperature assume that the phase survives. The electrons' heat capacity is left out.



The quasi-harmonic bulk modulus rises on warming here, which is suspect. The scan over volume keeps the shape of least static energy at each volume, and not that of least free energy. In another structure, where that was tested by freeing all six strains, it had left the expansion above 300 K too low. So the quasi-harmonic values are rough, most of all when hot.



Further known sources of error: the size of the finite steps or strains.

## Thermal conductivity of the lattice of polymorph S103

The phonons here are calculated in the learned interatomic potential that was used for the structure search.

Phonons carry heat in two ways. Each mode travels as a particle until it is scattered, which gives κ = Σ c·v·v·τ/V from its heat capacity c, group velocity v and lifetime τ. Where branches lie closer together than their widths, heat also passes between them like a wave. That second part, the coherence, comes from the terms of the Green–Kubo formula that join two different branches at one wave vector, each weighted by a Lorentzian of their difference in frequency with the sum of their widths. It is negligible in simple crystals, but its share grows with temperature, and it can dominate in large or soft cells. Both need the modes' widths, and so the cubic part of the energy.

### Polymorph S103

The structure (64 atoms in the primitive cell) is at rest in the potential, and its harmonic constants come from a supercell of 2368 atoms.

#### How anharmonic it is

Six supercells were drawn at each temperature from the harmonic phonons' own distribution of displacements, with zero-point motion and without modes under 0.3 THz. The measure is the rms of the force that the harmonic constants miss, over the rms of the whole force. The test's supercell is smaller than the phonons', and has harmonic constants of its own. Perturbation theory is taken here to be rough where that passes 0.4.

| T (K) | All atoms | F | K | Rb | Au | Hg | Tl |
| --- | --- | --- | --- | --- | --- | --- | --- |
| 100 | 0.254 | 0.253 | 0.280 | 0.313 | 0.233 | 0.268 | 0.239 |
| 300 | 0.503 | 0.520 | 0.518 | 0.515 | 0.349 | 0.561 | 0.482 |
| 600 | 0.632 | 0.661 | 0.612 | 0.779 | 0.533 | 0.557 | 0.593 |

#### Third-order force constants

Each atom of the primitive cell was moved by ±0.03 Å along each axis, together with each atom within 5.67 Å of it, in a supercell of 128 atoms. That took 94,104 supercells. From the force F on a third atom, Φ = −[F(+,+) − F(+,−) − F(−,+) + F(−,−)]/(4h²), where h is the step. The constants were kept for the 53,896 ordered sets of three atoms, the first in the primitive cell, that all lie within that range of one another. They should not depend on the order of the three, and averaging over the orders changed them by 1.16%. They should also sum to zero over any one atom, since moving the whole crystal costs nothing. The cut-off breaks that rule slightly, and restoring it changed them by 1.03%.

#### Widths

A mode decays into two others, or merges with one, at a rate given by the golden rule, and its width is that rate over 2π. The sum runs over a mesh of 72 wave vectors, of which 38 are distinct, with tetrahedra for the conservation of energy. Natural isotopes add a width that doesn't depend on temperature. Widths here are full widths in THz, and a lifetime is τ = 1/(2π × width). These are the optical modes at Γ. The rule fails for a mode that is wider than its frequency, and overstates the isotopes' width in a flat branch. No separate long-range electric term is added to the phonons, so the splitting of longitudinal from transverse optical modes is missing at Γ and rough near it.

| Mode | THz | Width at 100 K | 300 K | 600 K | From isotopes | Lifetime at 300 K (ps) |
| --- | --- | --- | --- | --- | --- | --- |
| 4 | 0.51 | 0.1596 | 0.4914 | overdamped | 0.0000 | 0.324 |
| 5 | 0.61 | 0.1910 | 0.5909 | overdamped | 0.0000 | 0.269 |
| 6 | 0.64 | 0.0649 | 0.2064 | 0.4157 | 0.0000 | 0.771 |
| 7 | 0.75 | 0.0392 | 0.1269 | 0.2560 | 0.0000 | 1.25 |
| 8 | 0.81 | 0.1084 | 0.3357 | 0.6738 | 0.0000 | 0.474 |
| 9 | 0.82 | 0.0422 | 0.1358 | 0.2738 | 0.0000 | 1.17 |
| 10 | 0.88 | 0.0560 | 0.1795 | 0.3620 | 0.0000 | 0.886 |
| 11 | 0.93 | 0.0654 | 0.2062 | 0.4150 | 0.0001 | 0.771 |
| 12 | 0.96 | 0.0996 | 0.3080 | 0.6183 | 0.0000 | 0.517 |
| 13 | 0.97 | 0.0347 | 0.1157 | 0.2345 | 0.0000 | 1.38 |
| 14 | 1.02 | 0.0547 | 0.1731 | 0.3485 | 0.0000 | 0.919 |
| 15 | 1.08 | 0.1894 | 0.5781 | overdamped | 0.0000 | 0.275 |
| 16 | 1.09 | 0.0667 | 0.2090 | 0.4201 | 0.0000 | 0.762 |
| 17 | 1.10 | 0.0488 | 0.1570 | 0.3167 | 0.0001 | 1.01 |
| 18 | 1.14 | 0.0426 | 0.1366 | 0.2754 | 0.0001 | 1.16 |
| 19 | 1.16 | 0.0340 | 0.1101 | 0.2223 | 0.0001 | 1.44 |
| 20 | 1.25 | 0.0782 | 0.2461 | 0.4952 | 0.0001 | 0.647 |
| 21 | 1.29 | 0.1379 | 0.4290 | 0.8617 | 0.0001 | 0.371 |
| 22 | 1.31 | 0.0514 | 0.1638 | 0.3299 | 0.0001 | 0.971 |
| 23 | 1.35 | 0.0469 | 0.1517 | 0.3061 | 0.0001 | 1.05 |
| 24 | 1.38 | 0.0757 | 0.2413 | 0.4861 | 0.0000 | 0.659 |
| 25 | 1.42 | 0.1709 | 0.5225 | 1.0476 | 0.0001 | 0.305 |
| 26 | 1.43 | 0.0637 | 0.2062 | 0.4161 | 0.0004 | 0.770 |
| 27 | 1.48 | 0.0843 | 0.2623 | 0.5269 | 0.0001 | 0.607 |
| 28 | 1.51 | 0.1784 | 0.5445 | 1.0914 | 0.0001 | 0.292 |
| 29 | 1.54 | 0.0485 | 0.1574 | 0.3176 | 0.0001 | 1.01 |
| 30 | 1.57 | 0.1205 | 0.3724 | 0.7477 | 0.0001 | 0.427 |
| 31 | 1.62 | 0.0858 | 0.2747 | 0.5539 | 0.0001 | 0.579 |
| 32 | 1.66 | 0.0536 | 0.1741 | 0.3516 | 0.0001 | 0.914 |
| 33 | 1.68 | 0.0753 | 0.2402 | 0.4842 | 0.0001 | 0.662 |
| 34 | 1.73 | 0.0646 | 0.2057 | 0.4146 | 0.0001 | 0.773 |
| 35 | 1.75 | 0.0935 | 0.2915 | 0.5858 | 0.0001 | 0.546 |
| 36 | 1.78 | 0.0597 | 0.1948 | 0.3938 | 0.0002 | 0.816 |
| 37 | 1.81 | 0.0736 | 0.2334 | 0.4700 | 0.0002 | 0.681 |
| 38 | 1.84 | 0.0602 | 0.1942 | 0.3918 | 0.0001 | 0.819 |
| 39 | 1.87 | 0.0756 | 0.2431 | 0.4905 | 0.0002 | 0.654 |
| 40 | 1.89 | 0.0572 | 0.1890 | 0.3823 | 0.0002 | 0.842 |
| 41 | 1.95 | 0.1139 | 0.3629 | 0.7310 | 0.0001 | 0.438 |
| 42 | 1.97 | 0.0810 | 0.2579 | 0.5196 | 0.0001 | 0.617 |
| 43 | 2.02 | 0.0753 | 0.2451 | 0.4950 | 0.0003 | 0.649 |
| 44 | 2.04 | 0.0908 | 0.2891 | 0.5823 | 0.0003 | 0.550 |
| 45 | 2.07 | 0.0743 | 0.2395 | 0.4831 | 0.0002 | 0.664 |
| 46 | 2.11 | 0.0920 | 0.2970 | 0.5992 | 0.0002 | 0.536 |
| 47 | 2.15 | 0.0851 | 0.2733 | 0.5510 | 0.0004 | 0.581 |
| 48 | 2.20 | 0.0787 | 0.2523 | 0.5089 | 0.0003 | 0.630 |
| 49 | 2.22 | 0.0937 | 0.2999 | 0.6045 | 0.0001 | 0.530 |
| 50 | 2.25 | 0.0877 | 0.2821 | 0.5692 | 0.0004 | 0.563 |
| 51 | 2.29 | 0.0929 | 0.2934 | 0.5908 | 0.0002 | 0.542 |
| 52 | 2.32 | 0.0932 | 0.3016 | 0.6087 | 0.0008 | 0.526 |
| 53 | 2.34 | 0.1022 | 0.3278 | 0.6610 | 0.0002 | 0.485 |
| 54 | 2.44 | 0.0926 | 0.2949 | 0.5946 | 0.0003 | 0.539 |
| 55 | 2.45 | 0.1101 | 0.3489 | 0.7024 | 0.0003 | 0.456 |
| 56 | 2.48 | 0.1332 | 0.4263 | 0.8595 | 0.0001 | 0.373 |
| 57 | 2.55 | 0.1198 | 0.3813 | 0.7681 | 0.0001 | 0.417 |
| 58 | 2.57 | 0.0967 | 0.3121 | 0.6295 | 0.0002 | 0.510 |
| 59 | 2.60 | 0.1054 | 0.3362 | 0.6773 | 0.0001 | 0.473 |
| 60 | 2.67 | 0.1219 | 0.4006 | 0.8101 | 0.0003 | 0.397 |
| 61 | 2.70 | 0.1461 | 0.4647 | 0.9359 | 0.0006 | 0.342 |
| 62 | 2.74 | 0.1264 | 0.3914 | 0.7859 | 0.0002 | 0.406 |
| 63 | 2.76 | 0.1042 | 0.3310 | 0.6666 | 0.0001 | 0.481 |
| 64 | 2.84 | 0.1281 | 0.4100 | 0.8269 | 0.0002 | 0.388 |
| 65 | 2.88 | 0.1277 | 0.4108 | 0.8286 | 0.0002 | 0.387 |
| 66 | 2.94 | 0.1362 | 0.4284 | 0.8618 | 0.0002 | 0.371 |
| 67 | 2.98 | 0.1428 | 0.4515 | 0.9090 | 0.0002 | 0.352 |
| 68 | 3.00 | 0.1001 | 0.3167 | 0.6377 | 0.0002 | 0.502 |
| 69 | 3.02 | 0.1303 | 0.4135 | 0.8327 | 0.0003 | 0.385 |
| 70 | 3.04 | 0.1379 | 0.4310 | 0.8666 | 0.0001 | 0.369 |
| 71 | 3.07 | 0.1082 | 0.3515 | 0.7100 | 0.0002 | 0.452 |
| 72 | 3.17 | 0.1335 | 0.4256 | 0.8578 | 0.0005 | 0.373 |
| 73 | 3.19 | 0.1089 | 0.3497 | 0.7054 | 0.0003 | 0.455 |
| 74 | 3.24 | 0.1434 | 0.4574 | 0.9223 | 0.0005 | 0.348 |
| 75 | 3.32 | 0.1286 | 0.4092 | 0.8252 | 0.0002 | 0.389 |
| 76 | 3.34 | 0.1554 | 0.4887 | 0.9835 | 0.0005 | 0.325 |
| 77 | 3.36 | 0.1440 | 0.4564 | 0.9195 | 0.0005 | 0.348 |
| 78 | 3.39 | 0.1285 | 0.4041 | 0.8138 | 0.0004 | 0.393 |
| 79 | 3.42 | 0.1182 | 0.3826 | 0.7731 | 0.0003 | 0.416 |
| 80 | 3.48 | 0.1509 | 0.4813 | 0.9702 | 0.0003 | 0.330 |
| 81 | 3.51 | 0.1367 | 0.4383 | 0.8846 | 0.0005 | 0.363 |
| 82 | 3.55 | 0.1146 | 0.3717 | 0.7514 | 0.0002 | 0.428 |
| 83 | 3.67 | 0.1742 | 0.5590 | 1.1281 | 0.0003 | 0.285 |
| 84 | 3.70 | 0.1287 | 0.4141 | 0.8360 | 0.0004 | 0.384 |
| 85 | 3.75 | 0.1576 | 0.5086 | 1.0272 | 0.0004 | 0.313 |
| 86 | 3.79 | 0.1478 | 0.4631 | 0.9318 | 0.0003 | 0.343 |
| 87 | 3.81 | 0.1371 | 0.4400 | 0.8879 | 0.0004 | 0.361 |
| 88 | 3.84 | 0.1397 | 0.4441 | 0.8953 | 0.0045 | 0.355 |
| 89 | 3.89 | 0.1581 | 0.5019 | 1.0118 | 0.0009 | 0.317 |
| 90 | 3.93 | 0.1363 | 0.4293 | 0.8649 | 0.0001 | 0.371 |
| 91 | 3.96 | 0.1424 | 0.4530 | 0.9137 | 0.0006 | 0.351 |
| 92 | 4.01 | 0.1741 | 0.5399 | 1.0857 | 0.0007 | 0.294 |
| 93 | 4.03 | 0.1342 | 0.4236 | 0.8536 | 0.0002 | 0.376 |
| 94 | 4.03 | 0.1517 | 0.4780 | 0.9628 | 0.0004 | 0.333 |
| 95 | 4.11 | 0.1755 | 0.5524 | 1.1126 | 0.0006 | 0.288 |
| 96 | 4.17 | 0.1467 | 0.4669 | 0.9421 | 0.0003 | 0.341 |
| 97 | 4.22 | 0.1376 | 0.4276 | 0.8600 | 0.0001 | 0.372 |
| 98 | 4.28 | 0.1683 | 0.5244 | 1.0549 | 0.0004 | 0.303 |
| 99 | 4.32 | 0.1456 | 0.4532 | 0.9116 | 0.0006 | 0.351 |
| 100 | 4.38 | 0.1769 | 0.5518 | 1.1105 | 0.0004 | 0.288 |
| 101 | 4.42 | 0.1727 | 0.5455 | 1.0998 | 0.0011 | 0.291 |
| 102 | 4.46 | 0.1462 | 0.4582 | 0.9225 | 0.0007 | 0.347 |
| 103 | 4.49 | 0.1867 | 0.5844 | 1.1772 | 0.0005 | 0.272 |
| 104 | 4.57 | 0.1880 | 0.5886 | 1.1861 | 0.0004 | 0.270 |
| 105 | 4.60 | 0.2074 | 0.6266 | 1.2563 | 0.0011 | 0.254 |
| 106 | 4.62 | 0.1599 | 0.4853 | 0.9737 | 0.0001 | 0.328 |
| 107 | 4.68 | 0.1883 | 0.5806 | 1.1673 | 0.0013 | 0.273 |
| 108 | 4.72 | 0.1934 | 0.5953 | 1.1963 | 0.0004 | 0.267 |
| 109 | 4.79 | 0.2174 | 0.6886 | 1.3890 | 0.0005 | 0.231 |
| 110 | 4.87 | 0.2119 | 0.6454 | 1.2961 | 0.0001 | 0.247 |
| 111 | 4.92 | 0.3039 | 0.9374 | 1.8857 | 0.0007 | 0.170 |
| 112 | 4.96 | 0.2265 | 0.7024 | 1.4131 | 0.0019 | 0.226 |
| 113 | 4.99 | 0.1722 | 0.5420 | 1.0923 | 0.0027 | 0.292 |
| 114 | 5.06 | 0.1655 | 0.5114 | 1.0290 | 0.0030 | 0.309 |
| 115 | 5.14 | 0.1701 | 0.5143 | 1.0318 | 0.0002 | 0.309 |
| 116 | 5.16 | 0.2135 | 0.6607 | 1.3289 | 0.0005 | 0.241 |
| 117 | 5.20 | 0.1570 | 0.4819 | 0.9690 | 0.0006 | 0.330 |
| 118 | 5.23 | 0.2491 | 0.7567 | 1.5188 | 0.0002 | 0.210 |
| 119 | 5.24 | 0.1912 | 0.6130 | 1.2395 | 0.0009 | 0.259 |
| 120 | 5.35 | 0.2074 | 0.6368 | 1.2807 | 0.0008 | 0.250 |
| 121 | 5.38 | 0.1448 | 0.4229 | 0.8454 | 0.0001 | 0.376 |
| 122 | 5.43 | 0.2185 | 0.6849 | 1.3798 | 0.0013 | 0.232 |
| 123 | 5.48 | 0.2324 | 0.6993 | 1.4034 | 0.0002 | 0.228 |
| 124 | 5.58 | 0.2151 | 0.6707 | 1.3529 | 0.0003 | 0.237 |
| 125 | 5.60 | 0.2197 | 0.6691 | 1.3440 | 0.0004 | 0.238 |
| 126 | 5.65 | 0.2406 | 0.7201 | 1.4439 | 0.0002 | 0.221 |
| 127 | 5.70 | 0.2041 | 0.6384 | 1.2892 | 0.0001 | 0.249 |
| 128 | 5.72 | 0.1617 | 0.4697 | 0.9383 | 0.0001 | 0.339 |
| 129 | 5.84 | 0.2229 | 0.6699 | 1.3442 | 0.0006 | 0.237 |
| 130 | 5.92 | 0.2269 | 0.6903 | 1.3881 | 0.0009 | 0.230 |
| 131 | 5.93 | 0.1879 | 0.5817 | 1.1721 | 0.0003 | 0.273 |
| 132 | 6.01 | 0.2338 | 0.6906 | 1.3818 | 0.0002 | 0.230 |
| 133 | 6.08 | 0.1898 | 0.5664 | 1.1345 | 0.0006 | 0.281 |
| 134 | 6.19 | 0.2523 | 0.7453 | 1.4931 | 0.0006 | 0.213 |
| 135 | 6.30 | 0.2409 | 0.7249 | 1.4536 | 0.0012 | 0.219 |
| 136 | 6.33 | 0.2534 | 0.7485 | 1.4979 | 0.0009 | 0.212 |
| 137 | 6.40 | 0.3132 | 0.9255 | 1.8514 | 0.0000 | 0.172 |
| 138 | 6.51 | 0.2294 | 0.6944 | 1.3949 | 0.0001 | 0.229 |
| 139 | 6.53 | 0.2625 | 0.7820 | 1.5675 | 0.0001 | 0.204 |
| 140 | 6.55 | 0.2555 | 0.7725 | 1.5519 | 0.0004 | 0.206 |
| 141 | 6.58 | 0.2720 | 0.8056 | 1.6141 | 0.0010 | 0.197 |
| 142 | 6.67 | 0.2914 | 0.8652 | 1.7324 | 0.0000 | 0.184 |
| 143 | 6.71 | 0.2579 | 0.7617 | 1.5269 | 0.0007 | 0.209 |
| 144 | 6.75 | 0.2778 | 0.8131 | 1.6253 | 0.0001 | 0.196 |
| 145 | 6.83 | 0.2410 | 0.7221 | 1.4487 | 0.0003 | 0.220 |
| 146 | 6.95 | 0.2639 | 0.7813 | 1.5644 | 0.0005 | 0.204 |
| 147 | 7.06 | 0.2924 | 0.8450 | 1.6865 | 0.0004 | 0.188 |
| 148 | 7.16 | 0.3468 | 1.0085 | 2.0147 | 0.0001 | 0.158 |
| 149 | 7.17 | 0.2769 | 0.8091 | 1.6177 | 0.0001 | 0.197 |
| 150 | 7.24 | 0.2554 | 0.7458 | 1.4902 | 0.0002 | 0.213 |
| 151 | 7.36 | 0.2405 | 0.6806 | 1.3554 | 0.0002 | 0.234 |
| 152 | 7.46 | 0.3265 | 0.9223 | 1.8353 | 0.0001 | 0.173 |
| 153 | 7.49 | 0.2085 | 0.6042 | 1.2059 | 0.0001 | 0.263 |
| 154 | 7.52 | 0.2580 | 0.7284 | 1.4497 | 0.0003 | 0.218 |
| 155 | 7.61 | 0.3082 | 0.8678 | 1.7254 | 0.0000 | 0.183 |
| 156 | 7.67 | 0.3621 | 1.0313 | 2.0538 | 0.0001 | 0.154 |
| 157 | 7.71 | 0.2901 | 0.8286 | 1.6514 | 0.0000 | 0.192 |
| 158 | 7.77 | 0.3423 | 0.9630 | 1.9148 | 0.0000 | 0.165 |
| 159 | 7.84 | 0.3245 | 0.9149 | 1.8198 | 0.0005 | 0.174 |
| 160 | 7.99 | 0.3934 | 1.0842 | 2.1503 | 0.0001 | 0.147 |
| 161 | 8.21 | 0.2306 | 0.6474 | 1.2878 | 0.0000 | 0.246 |
| 162 | 8.33 | 0.3551 | 0.9966 | 1.9808 | 0.0007 | 0.160 |
| 163 | 8.61 | 0.3241 | 0.8784 | 1.7403 | 0.0000 | 0.181 |
| 164 | 8.66 | 0.2749 | 0.8006 | 1.5997 | 0.0000 | 0.199 |
| 165 | 8.78 | 0.2744 | 0.8020 | 1.6037 | 0.0000 | 0.198 |
| 166 | 8.80 | 0.2948 | 0.8062 | 1.5984 | 0.0000 | 0.197 |
| 167 | 9.04 | 0.2495 | 0.6821 | 1.3530 | 0.0000 | 0.233 |
| 168 | 9.05 | 0.3053 | 0.8529 | 1.6965 | 0.0000 | 0.187 |
| 169 | 9.23 | 0.2235 | 0.6249 | 1.2444 | 0.0000 | 0.255 |
| 170 | 9.37 | 0.3359 | 0.9011 | 1.7823 | 0.0000 | 0.177 |
| 171 | 9.42 | 0.2948 | 0.7995 | 1.5835 | 0.0002 | 0.199 |
| 172 | 9.58 | 0.2516 | 0.7042 | 1.4013 | 0.0001 | 0.226 |
| 173 | 9.63 | 0.2814 | 0.7847 | 1.5640 | 0.0000 | 0.203 |
| 174 | 9.82 | 0.2698 | 0.7366 | 1.4613 | 0.0000 | 0.216 |
| 175 | 9.87 | 0.3656 | 0.9554 | 1.8815 | 0.0000 | 0.167 |
| 176 | 10.08 | 0.3324 | 0.9611 | 1.9174 | 0.0000 | 0.166 |
| 177 | 10.27 | 0.3361 | 0.8495 | 1.6662 | 0.0000 | 0.187 |
| 178 | 10.43 | 0.3626 | 0.8901 | 1.7385 | 0.0000 | 0.179 |
| 179 | 10.67 | 0.2917 | 0.7257 | 1.4200 | 0.0000 | 0.219 |
| 180 | 11.10 | 0.3421 | 0.8210 | 1.5972 | 0.0000 | 0.194 |
| 181 | 11.13 | 0.2637 | 0.6368 | 1.2409 | 0.0000 | 0.250 |
| 182 | 11.30 | 0.2896 | 0.7469 | 1.4692 | 0.0000 | 0.213 |
| 183 | 11.33 | 0.2451 | 0.6003 | 1.1721 | 0.0000 | 0.265 |
| 184 | 11.59 | 0.2628 | 0.6575 | 1.2874 | 0.0001 | 0.242 |
| 185 | 11.67 | 0.2541 | 0.6043 | 1.1752 | 0.0000 | 0.263 |
| 186 | 12.11 | 0.2186 | 0.5216 | 1.0144 | 0.0004 | 0.305 |
| 187 | 12.26 | 0.2892 | 0.6710 | 1.3000 | 0.0001 | 0.237 |
| 188 | 12.79 | 0.1972 | 0.4564 | 0.8829 | 0.0000 | 0.349 |
| 189 | 13.04 | 0.2355 | 0.5257 | 1.0109 | 0.0002 | 0.303 |
| 190 | 13.19 | 0.2934 | 0.6605 | 1.2711 | 0.0001 | 0.241 |
| 191 | 14.01 | 0.0805 | 0.1680 | 0.3191 | 0.0000 | 0.947 |
| 192 | 14.51 | 0.1814 | 0.3584 | 0.6742 | 0.0000 | 0.444 |

Over the whole mesh at 300 K, with the branches numbered by frequency and the means weighted by heat capacity:

| Branch | Mean THz | Heat capacity (kJ/(m³ K)) | Mean speed (km/s) | Mean width (THz) | Particle conductivity (mW/(m K)) |
| --- | --- | --- | --- | --- | --- |
| 1 | 0.39 | 11.2 | 0.454 | 0.2168 | 1.4 |
| 2 | 0.47 | 11.2 | 0.567 | 0.1833 | 3.8 |
| 3 | 0.57 | 11.2 | 0.358 | 0.2376 | 0.5 |
| 4 | 0.62 | 11.4 | 0.414 | 0.2345 | 0.9 |
| 5 | 0.69 | 11.4 | 0.371 | 0.3087 | 0.4 |
| 6 | 0.76 | 11.4 | 0.329 | 0.2060 | 0.5 |
| 7 | 0.82 | 11.4 | 0.239 | 0.2262 | 0.2 |
| 8 | 0.86 | 11.4 | 0.251 | 0.2173 | 0.3 |
| 9 | 0.90 | 11.4 | 0.211 | 0.2063 | 0.2 |
| 10 | 0.93 | 11.4 | 0.185 | 0.2019 | 0.1 |
| 11 | 0.96 | 11.4 | 0.209 | 0.2177 | 0.2 |
| 12 | 1.00 | 11.4 | 0.214 | 0.2420 | 0.2 |
| 13 | 1.03 | 11.4 | 0.210 | 0.2063 | 0.2 |
| 14 | 1.06 | 11.4 | 0.198 | 0.2114 | 0.1 |
| 15 | 1.10 | 11.4 | 0.222 | 0.2344 | 0.2 |
| 16 | 1.13 | 11.4 | 0.201 | 0.2089 | 0.1 |
| 17 | 1.16 | 11.4 | 0.166 | 0.2074 | 0.1 |
| 18 | 1.19 | 11.4 | 0.204 | 0.2425 | 0.1 |
| 19 | 1.22 | 11.4 | 0.191 | 0.2161 | 0.1 |
| 20 | 1.26 | 11.4 | 0.182 | 0.2275 | 0.1 |
| 21 | 1.29 | 11.4 | 0.159 | 0.2364 | 0.1 |
| 22 | 1.33 | 11.4 | 0.184 | 0.2733 | 0.1 |
| 23 | 1.37 | 11.4 | 0.164 | 0.2691 | 0.1 |
| 24 | 1.40 | 11.4 | 0.142 | 0.2526 | 0.1 |
| 25 | 1.43 | 11.3 | 0.147 | 0.2683 | 0.1 |
| 26 | 1.45 | 11.3 | 0.162 | 0.2287 | 0.1 |
| 27 | 1.48 | 11.3 | 0.161 | 0.2601 | 0.1 |
| 28 | 1.52 | 11.3 | 0.159 | 0.2355 | 0.1 |
| 29 | 1.55 | 11.3 | 0.179 | 0.2474 | 0.1 |
| 30 | 1.58 | 11.3 | 0.167 | 0.2611 | 0.1 |
| 31 | 1.62 | 11.3 | 0.179 | 0.2596 | 0.1 |
| 32 | 1.65 | 11.3 | 0.183 | 0.2459 | 0.1 |
| 33 | 1.69 | 11.3 | 0.167 | 0.2305 | 0.1 |
| 34 | 1.72 | 11.3 | 0.146 | 0.2454 | 0.1 |
| 35 | 1.75 | 11.3 | 0.167 | 0.2655 | 0.1 |
| 36 | 1.78 | 11.3 | 0.163 | 0.2403 | 0.1 |
| 37 | 1.81 | 11.3 | 0.197 | 0.2614 | 0.1 |
| 38 | 1.84 | 11.3 | 0.150 | 0.2698 | 0.1 |
| 39 | 1.87 | 11.3 | 0.136 | 0.2612 | 0.1 |
| 40 | 1.91 | 11.3 | 0.181 | 0.2713 | 0.1 |
| 41 | 1.94 | 11.3 | 0.197 | 0.2829 | 0.1 |
| 42 | 1.98 | 11.3 | 0.157 | 0.2796 | 0.1 |
| 43 | 2.01 | 11.3 | 0.173 | 0.2636 | 0.1 |
| 44 | 2.04 | 11.3 | 0.180 | 0.2680 | 0.1 |
| 45 | 2.07 | 11.3 | 0.190 | 0.2697 | 0.1 |
| 46 | 2.10 | 11.3 | 0.170 | 0.2740 | 0.1 |
| 47 | 2.13 | 11.3 | 0.154 | 0.2707 | 0.1 |
| 48 | 2.17 | 11.3 | 0.183 | 0.2860 | 0.1 |
| 49 | 2.20 | 11.3 | 0.205 | 0.2870 | 0.1 |
| 50 | 2.24 | 11.3 | 0.183 | 0.2997 | 0.1 |
| 51 | 2.28 | 11.3 | 0.185 | 0.3117 | 0.1 |
| 52 | 2.31 | 11.3 | 0.208 | 0.3115 | 0.1 |
| 53 | 2.36 | 11.3 | 0.210 | 0.3161 | 0.1 |
| 54 | 2.40 | 11.3 | 0.193 | 0.3210 | 0.1 |
| 55 | 2.44 | 11.3 | 0.193 | 0.3362 | 0.1 |
| 56 | 2.48 | 11.3 | 0.193 | 0.3547 | 0.1 |
| 57 | 2.52 | 11.2 | 0.181 | 0.3415 | 0.1 |
| 58 | 2.57 | 11.2 | 0.172 | 0.3445 | 0.1 |
| 59 | 2.61 | 11.2 | 0.162 | 0.3511 | 0.1 |
| 60 | 2.64 | 11.2 | 0.199 | 0.3409 | 0.1 |
| 61 | 2.68 | 11.2 | 0.157 | 0.3704 | 0.1 |
| 62 | 2.72 | 11.2 | 0.178 | 0.3659 | 0.1 |
| 63 | 2.75 | 11.2 | 0.178 | 0.3636 | 0.1 |
| 64 | 2.80 | 11.2 | 0.217 | 0.3704 | 0.1 |
| 65 | 2.84 | 11.2 | 0.171 | 0.3665 | 0.1 |
| 66 | 2.87 | 11.2 | 0.177 | 0.3762 | 0.1 |
| 67 | 2.92 | 11.2 | 0.185 | 0.3997 | 0.1 |
| 68 | 2.97 | 11.2 | 0.226 | 0.4000 | 0.1 |
| 69 | 3.01 | 11.2 | 0.189 | 0.3962 | 0.1 |
| 70 | 3.06 | 11.2 | 0.178 | 0.4041 | 0.1 |
| 71 | 3.10 | 11.2 | 0.188 | 0.3927 | 0.1 |
| 72 | 3.15 | 11.2 | 0.207 | 0.4006 | 0.1 |
| 73 | 3.20 | 11.2 | 0.198 | 0.3973 | 0.1 |
| 74 | 3.24 | 11.1 | 0.170 | 0.4163 | 0.1 |
| 75 | 3.28 | 11.1 | 0.186 | 0.4235 | 0.1 |
| 76 | 3.32 | 11.1 | 0.146 | 0.4324 | 0.0 |
| 77 | 3.35 | 11.1 | 0.168 | 0.4210 | 0.1 |
| 78 | 3.39 | 11.1 | 0.178 | 0.4179 | 0.1 |
| 79 | 3.42 | 11.1 | 0.173 | 0.4090 | 0.1 |
| 80 | 3.46 | 11.1 | 0.221 | 0.4598 | 0.1 |
| 81 | 3.50 | 11.1 | 0.199 | 0.4612 | 0.1 |
| 82 | 3.54 | 11.1 | 0.182 | 0.4522 | 0.1 |
| 83 | 3.59 | 11.1 | 0.191 | 0.4613 | 0.1 |
| 84 | 3.64 | 11.1 | 0.254 | 0.4344 | 0.1 |
| 85 | 3.68 | 11.1 | 0.197 | 0.4440 | 0.1 |
| 86 | 3.72 | 11.1 | 0.191 | 0.4713 | 0.1 |
| 87 | 3.76 | 11.1 | 0.189 | 0.4824 | 0.1 |
| 88 | 3.82 | 11.1 | 0.175 | 0.5230 | 0.0 |
| 89 | 3.86 | 11.0 | 0.149 | 0.5112 | 0.0 |
| 90 | 3.90 | 11.0 | 0.128 | 0.5065 | 0.0 |
| 91 | 3.94 | 11.0 | 0.204 | 0.5130 | 0.1 |
| 92 | 3.98 | 11.0 | 0.132 | 0.5612 | 0.0 |
| 93 | 4.03 | 11.0 | 0.199 | 0.5466 | 0.1 |
| 94 | 4.08 | 11.0 | 0.215 | 0.5396 | 0.1 |
| 95 | 4.12 | 11.0 | 0.179 | 0.5422 | 0.0 |
| 96 | 4.18 | 11.0 | 0.218 | 0.5078 | 0.1 |
| 97 | 4.23 | 11.0 | 0.224 | 0.4964 | 0.1 |
| 98 | 4.28 | 11.0 | 0.240 | 0.5156 | 0.1 |
| 99 | 4.33 | 11.0 | 0.196 | 0.5168 | 0.1 |
| 100 | 4.37 | 10.9 | 0.203 | 0.5064 | 0.1 |
| 101 | 4.42 | 10.9 | 0.168 | 0.5162 | 0.0 |
| 102 | 4.46 | 10.9 | 0.179 | 0.5015 | 0.0 |
| 103 | 4.53 | 10.9 | 0.183 | 0.5876 | 0.0 |
| 104 | 4.57 | 10.9 | 0.161 | 0.5486 | 0.0 |
| 105 | 4.62 | 10.9 | 0.173 | 0.5195 | 0.0 |
| 106 | 4.66 | 10.9 | 0.153 | 0.5749 | 0.0 |
| 107 | 4.70 | 10.9 | 0.167 | 0.5758 | 0.0 |
| 108 | 4.76 | 10.9 | 0.194 | 0.5764 | 0.0 |
| 109 | 4.81 | 10.9 | 0.192 | 0.5700 | 0.0 |
| 110 | 4.85 | 10.8 | 0.243 | 0.6283 | 0.1 |
| 111 | 4.90 | 10.8 | 0.187 | 0.6683 | 0.0 |
| 112 | 4.95 | 10.8 | 0.151 | 0.5885 | 0.0 |
| 113 | 5.00 | 10.8 | 0.132 | 0.6094 | 0.0 |
| 114 | 5.05 | 10.8 | 0.164 | 0.5853 | 0.0 |
| 115 | 5.11 | 10.8 | 0.176 | 0.5701 | 0.0 |
| 116 | 5.16 | 10.8 | 0.160 | 0.4898 | 0.0 |
| 117 | 5.20 | 10.8 | 0.131 | 0.5841 | 0.0 |
| 118 | 5.24 | 10.8 | 0.164 | 0.6230 | 0.0 |
| 119 | 5.30 | 10.7 | 0.198 | 0.5598 | 0.1 |
| 120 | 5.38 | 10.7 | 0.198 | 0.6776 | 0.1 |
| 121 | 5.45 | 10.7 | 0.220 | 0.6777 | 0.1 |
| 122 | 5.51 | 10.7 | 0.301 | 0.6532 | 0.1 |
| 123 | 5.56 | 10.7 | 0.216 | 0.6628 | 0.1 |
| 124 | 5.61 | 10.7 | 0.238 | 0.6396 | 0.1 |
| 125 | 5.66 | 10.7 | 0.178 | 0.6430 | 0.0 |
| 126 | 5.71 | 10.6 | 0.227 | 0.6267 | 0.1 |
| 127 | 5.76 | 10.6 | 0.172 | 0.5977 | 0.0 |
| 128 | 5.80 | 10.6 | 0.211 | 0.6563 | 0.1 |
| 129 | 5.86 | 10.6 | 0.153 | 0.7055 | 0.0 |
| 130 | 5.92 | 10.6 | 0.164 | 0.6769 | 0.0 |
| 131 | 5.96 | 10.6 | 0.116 | 0.6876 | 0.0 |
| 132 | 6.03 | 10.6 | 0.180 | 0.7322 | 0.0 |
| 133 | 6.10 | 10.5 | 0.127 | 0.6744 | 0.0 |
| 134 | 6.18 | 10.5 | 0.113 | 0.7536 | 0.0 |
| 135 | 6.30 | 10.5 | 0.078 | 0.7600 | 0.0 |
| 136 | 6.33 | 10.5 | 0.099 | 0.7406 | 0.0 |
| 137 | 6.39 | 10.5 | 0.156 | 0.7611 | 0.0 |
| 138 | 6.45 | 10.4 | 0.175 | 0.7672 | 0.0 |
| 139 | 6.49 | 10.4 | 0.152 | 0.7816 | 0.0 |
| 140 | 6.54 | 10.4 | 0.120 | 0.7826 | 0.0 |
| 141 | 6.59 | 10.4 | 0.159 | 0.7738 | 0.0 |
| 142 | 6.64 | 10.4 | 0.123 | 0.8507 | 0.0 |
| 143 | 6.72 | 10.4 | 0.172 | 0.8867 | 0.0 |
| 144 | 6.80 | 10.3 | 0.175 | 0.8105 | 0.0 |
| 145 | 6.87 | 10.3 | 0.153 | 0.8458 | 0.0 |
| 146 | 6.93 | 10.3 | 0.167 | 0.8297 | 0.0 |
| 147 | 7.04 | 10.3 | 0.159 | 0.8871 | 0.0 |
| 148 | 7.10 | 10.2 | 0.147 | 0.9486 | 0.0 |
| 149 | 7.16 | 10.2 | 0.219 | 0.8849 | 0.0 |
| 150 | 7.22 | 10.2 | 0.192 | 0.8762 | 0.0 |
| 151 | 7.30 | 10.2 | 0.323 | 0.7928 | 0.1 |
| 152 | 7.39 | 10.2 | 0.190 | 0.8151 | 0.0 |
| 153 | 7.49 | 10.1 | 0.141 | 0.7842 | 0.0 |
| 154 | 7.56 | 10.1 | 0.226 | 0.7938 | 0.0 |
| 155 | 7.62 | 10.1 | 0.171 | 0.8417 | 0.0 |
| 156 | 7.67 | 10.1 | 0.178 | 0.8910 | 0.0 |
| 157 | 7.73 | 10.1 | 0.098 | 0.9129 | 0.0 |
| 158 | 7.83 | 10.0 | 0.154 | 0.9158 | 0.0 |
| 159 | 7.89 | 10.0 | 0.207 | 0.9270 | 0.0 |
| 160 | 8.00 | 10.0 | 0.118 | 1.1145 | 0.0 |
| 161 | 8.28 | 9.9 | 0.125 | 0.6584 | 0.0 |
| 162 | 8.37 | 9.8 | 0.208 | 1.0225 | 0.0 |
| 163 | 8.54 | 9.8 | 0.216 | 0.8469 | 0.0 |
| 164 | 8.70 | 9.7 | 0.120 | 0.8321 | 0.0 |
| 165 | 8.76 | 9.7 | 0.134 | 0.8726 | 0.0 |
| 166 | 8.84 | 9.7 | 0.174 | 0.7816 | 0.0 |
| 167 | 8.97 | 9.6 | 0.210 | 0.7890 | 0.0 |
| 168 | 9.12 | 9.6 | 0.273 | 0.7654 | 0.1 |
| 169 | 9.24 | 9.5 | 0.196 | 0.8152 | 0.0 |
| 170 | 9.36 | 9.5 | 0.192 | 0.7236 | 0.0 |
| 171 | 9.44 | 9.5 | 0.124 | 0.6361 | 0.0 |
| 172 | 9.61 | 9.4 | 0.173 | 0.7836 | 0.0 |
| 173 | 9.70 | 9.4 | 0.252 | 0.7822 | 0.1 |
| 174 | 9.82 | 9.3 | 0.151 | 0.7763 | 0.0 |
| 175 | 9.95 | 9.3 | 0.224 | 0.8570 | 0.0 |
| 176 | 10.21 | 9.2 | 0.434 | 0.8147 | 0.2 |
| 177 | 10.36 | 9.1 | 0.243 | 0.8825 | 0.0 |
| 178 | 10.47 | 9.1 | 0.305 | 0.8929 | 0.1 |
| 179 | 10.60 | 9.0 | 0.367 | 0.9665 | 0.1 |
| 180 | 10.93 | 8.9 | 0.308 | 0.6637 | 0.1 |
| 181 | 11.12 | 8.8 | 0.061 | 0.7873 | 0.0 |
| 182 | 11.20 | 8.8 | 0.172 | 0.6591 | 0.0 |
| 183 | 11.43 | 8.7 | 0.153 | 0.6954 | 0.0 |
| 184 | 11.60 | 8.6 | 0.139 | 0.6368 | 0.0 |
| 185 | 11.72 | 8.6 | 0.165 | 0.6356 | 0.0 |
| 186 | 12.10 | 8.4 | 0.103 | 0.5498 | 0.0 |
| 187 | 12.26 | 8.4 | 0.187 | 0.5637 | 0.0 |
| 188 | 12.56 | 8.2 | 0.510 | 0.6525 | 0.2 |
| 189 | 12.94 | 8.1 | 0.237 | 0.4656 | 0.1 |
| 190 | 13.10 | 8.0 | 0.270 | 0.4616 | 0.1 |
| 191 | 14.01 | 7.6 | 0.019 | 0.1807 | 0.0 |
| 192 | 14.54 | 7.4 | 0.062 | 0.4013 | 0.0 |

The heat capacity comes to 2.04 MJ/(m³ K), and the last column to 0.0194 W/(m K). The mean mode moves at 0.19 km/s and has a width of 0.51 THz, against a mean spacing between branches of 14.56/192 = 0.076 THz. Weighted by the particle conductivity, the median speed is 0.39 km/s, the median lifetime 0.67 ps and the median mean free path 0.21 nm.

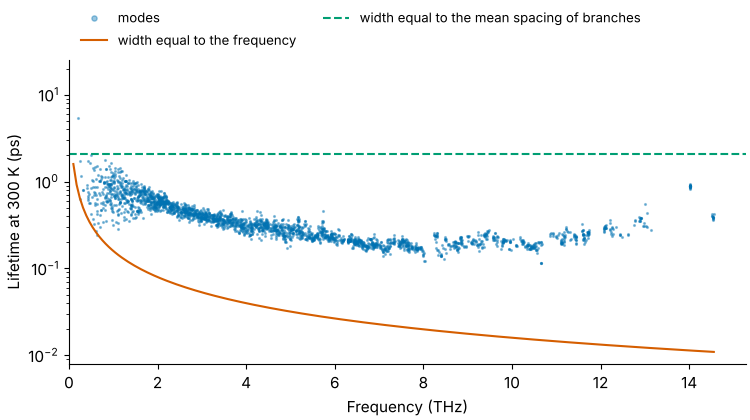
The lifetimes at 300 K of 2,500 modes of S103, picked at random from the mesh's distinct wave vectors. Modes below the dashed line overlap their neighbours, as do some above it where branches crowd. Below the solid line a mode would hardly oscillate, and 2 of those drawn lie there.

#### The conductivity

Conductivities are in W/(m K). x, y and z are the Cartesian axes in which the conventional cell's unit vectors are a = (1.000, 0.000, 0.000), b = (−0.045, 0.999, −0.001), c = (−0.203, −0.303, 0.931).

| T (K) | xx | yy | zz | yz | xz | xy | Mean as particles | Mean between branches | Mean in total | Width ÷ frequency, capped at 100%, mean by heat capacity |
| --- | --- | --- | --- | --- | --- | --- | --- | --- | --- | --- |
| 50 | 0.279 | 0.200 | 0.173 | −0.002 | −0.006 | 0.011 | 0.096 | 0.122 | 0.218 | 2.6% |
| 100 | 0.340 | 0.265 | 0.229 | −0.004 | −0.014 | 0.008 | 0.052 | 0.226 | 0.278 | 4.9% |
| 150 | 0.375 | 0.301 | 0.265 | −0.006 | −0.018 | 0.007 | 0.037 | 0.277 | 0.313 | 7.1% |
| 200 | 0.392 | 0.322 | 0.287 | −0.006 | −0.020 | 0.006 | 0.028 | 0.305 | 0.333 | 9.3% |
| 300 | 0.405 | 0.345 | 0.311 | −0.006 | −0.021 | 0.006 | 0.019 | 0.334 | 0.354 | 13.8% |
| 400 | 0.408 | 0.358 | 0.325 | −0.005 | −0.021 | 0.005 | 0.015 | 0.349 | 0.363 | 18.2% |
| 500 | 0.407 | 0.365 | 0.333 | −0.004 | −0.020 | 0.005 | 0.012 | 0.357 | 0.369 | 22.5% |
| 600 | 0.405 | 0.370 | 0.339 | −0.003 | −0.020 | 0.006 | 0.010 | 0.361 | 0.371 | 26.8% |
| 750 | 0.400 | 0.374 | 0.344 | −0.002 | −0.019 | 0.006 | 0.008 | 0.365 | 0.373 | 33.1% |
| 900 | 0.395 | 0.375 | 0.347 | −0.001 | −0.018 | 0.007 | 0.007 | 0.366 | 0.373 | 39.3% |

At 300 K the principal values are 0.306, 0.345 and 0.410, and the terms between branches give 95% of the mean. From 300 to 600 K the mean goes as T to the power 0.07, where particles with a classical heat capacity would give −1. The value at 50 K hangs on few modes, and is the least sure.

With the heat capacity C, the mean conductivity gives the diffusivity κ/C, which sets how fast a change of temperature spreads, and the effusivity √(κC), which sets how much heat a surface takes up.

| T (K) | κ (W/(m K)) | C (MJ/(m³ K)) | Diffusivity (mm²/s) | Effusivity (W √s/(m² K)) |
| --- | --- | --- | --- | --- |
| 100 | 0.278 | 1.43 | 0.194 | 630 |
| 300 | 0.354 | 2.04 | 0.173 | 850 |
| 600 | 0.371 | 2.15 | 0.173 | 890 |

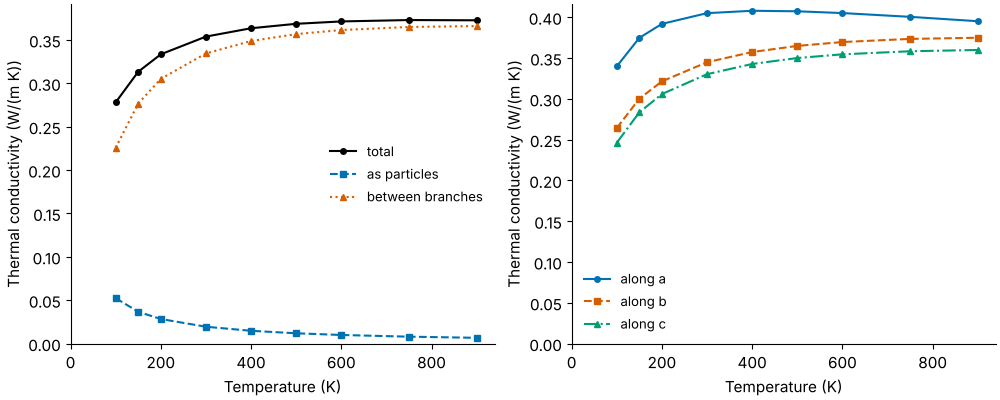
The lattice's thermal conductivity of S103, from the first run (on a mesh, with Lorentzian lines), as the mean over directions with its two parts (left), and in total along the conventional cell's axes (right).

#### Which phonons carry it

| Frequency (THz) | Particle conductivity at 300 K (mW/(m K)) |
| --- | --- |
| 0.00 to 0.73 | 7.2 |
| 0.73 to 1.46 | 3.2 |
| 1.46 to 2.18 | 1.9 |
| 2.18 to 2.91 | 1.4 |
| 2.91 to 3.64 | 1.2 |
| 3.64 to 4.37 | 0.9 |
| 4.37 to 5.10 | 0.6 |
| 5.10 to 5.83 | 0.7 |
| 5.83 to 6.55 | 0.2 |
| 6.55 to 7.28 | 0.3 |
| 7.28 to 8.01 | 0.3 |
| 8.01 to 8.74 | 0.1 |
| 8.74 to 9.47 | 0.2 |
| 9.47 to 10.19 | 0.1 |
| 10.19 to 10.92 | 0.4 |
| 10.92 to 11.65 | 0.2 |
| 11.65 to 12.38 | 0.1 |
| 12.38 to 13.11 | 0.4 |
| 13.11 to 13.84 | 0.0 |
| 13.84 to 14.56 | 0.0 |

| Mean free path up to (nm) | Share of the particle conductivity |
| --- | --- |
| 0.030 | 1.1% |
| 0.060 | 8.4% |
| 0.12 | 29.4% |
| 0.24 | 54.6% |
| 0.48 | 67.1% |
| 0.96 | 76.3% |
| 1.9 | 83.0% |
| 3.9 | 86.8% |

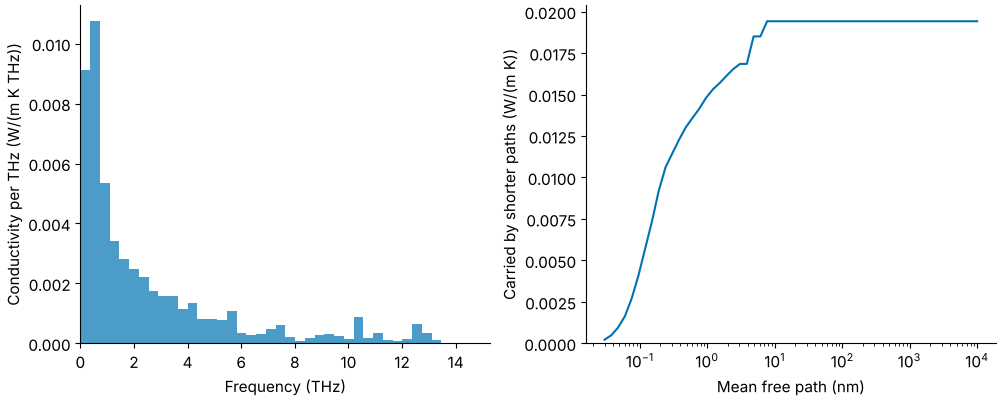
Which phonons of S103 carry the particle part of the conductivity at 300 K, by frequency (left) and accumulated over mean free path (right). Half of it comes from under 1.2 THz, and half from paths shorter than 0.21 nm.

Walls a distance L apart add a rate of about v/L to each mode. This is the mean conductivity with them, taking the terms between branches as unchanged, beside that of an isotopically pure crystal.

| T (K) | Large crystal | L = 10 nm | L = 30 nm | L = 100 nm | L = 1,000 nm | No isotopes |
| --- | --- | --- | --- | --- | --- | --- |
| 100 | 0.278 | 0.268 | 0.273 | 0.276 | 0.278 | 0.278 |
| 300 | 0.354 | 0.352 | 0.353 | 0.354 | 0.354 | 0.354 |
| 600 | 0.371 | 0.371 | 0.371 | 0.371 | 0.371 | 0.371 |

#### Convergence

At 300 K, as means over directions in W/(m K):

| Run | Wave vectors | Range of the constants (Å) | As particles | Between branches | Total |
| --- | --- | --- | --- | --- | --- |
| Main | 72 | 5.67 | 0.019 | 0.334 | 0.354 |
| Coarser mesh | 24 | 5.67 | 0.015 | 0.333 | 0.349 |
| Coarser mesh and shorter range | 24 | 4.65 | 0.015 | 0.334 | 0.349 |

The runs' differences give an error bar on the mean at 300 K. Where the finer mesh gives more, what a mesh misses is taken to go as its spacing.

| Source | Arithmetic | Change (W/(m K)) |
| --- | --- | --- |
| Mesh, carried on to an endless one | (0.354 − 0.349)/(∛(72/24) − 1) | 0.011 |
| Range of the constants | 0.349 − 0.349 | 0.000 |

The root of the sum of their squares is 0.011 W/(m K).

A finite mesh misses the longest sound waves, and relaxation times treat collisions that keep the crystal momentum as if they resisted the flow. Both tend to make the value too low, and leaving out four-phonon scattering and defects makes it too high.

### The polymorph's values

At 300 K the mean is 0.354 ± 0.011 W/(m K). That bar is the mean's alone, and covers the mesh and the range of the third-order constants, but those constants weren't tested against DFT for S103. It doesn't cover the harmonic supercell's size, four-phonon scattering, the shift of frequencies with temperature or defects, which may matter more.

At 300 K S103 conducts 0.405, 0.345 and 0.330 W/(m K) along its conventional axes a, b and c. Half of its particle part comes from mean free paths under 0.21 nm, and grains of 30 nm would bring the mean down to 0.353 W/(m K).

In S103 the modes' widths at 300 K average 14% of their frequencies, counting none as over 100%, and modes wider than their frequency hold 0.1% of the heat capacity. The theory takes the widths to be small, so the value is far rougher than its bar. This is the lattice's part alone. If it is a metal, as in the DFT that relaxed it, the electrons carry heat too and scatter the phonons, and both are left out. In S103 50% of the rms force at 300 K isn't harmonic, so its values at that temperature and above are rough. No separate long-range electric term is added to the phonons, so the splitting of longitudinal from transverse optical modes is missing at Γ and rough near it. The values are for a perfect crystal, and assume that the phase survives at each temperature.

The terms between branches here have Lorentzian lines, which overstate the pairs of modes that lie far apart in frequency. A rough test took the modes as damped oscillators instead, with 16 wave vectors, a small supercell and the widths found before. At 300 K it lowers the mean conductivity of S103 by 9%, or 11% in the worst direction. So the values with Lorentzians are probably too high by about that much, which their bars don't cover.

These values are the first run's, whose Lorentzian lines overstate the terms between branches. Those of the later run, with no mesh and with damped oscillators, replace them.

Further known sources of error: the Lorentzian lines, which overstate the terms between branches.

## Powder patterns and thermal motion of polymorph S103

DFT here is VASP in r²SCAN+rVV10.

The phonons here are calculated in the learned interatomic potential that was used for the structure search.

A powder pattern is how a laboratory would recognise the phase. The lines' places follow from the cell by Bragg's law, λ = 2d sin θ, and their strengths from the structure factor F = Σ f·exp(−2π² g·U·g)·exp(2πi g·r), summed over the atoms. Here g is the reciprocal vector of length 1/d, r an atom's place, U its tensor of mean square displacements, and f its scattering strength. For X-rays f starts at the atomic number and falls with sin θ/λ, and for neutrons it's a fixed length, which doesn't grow with the atomic number. Both come from standard tables for neutral, natural atoms. The wavelength is set to λ = 1.5406 Å (copper Kα₁) throughout.

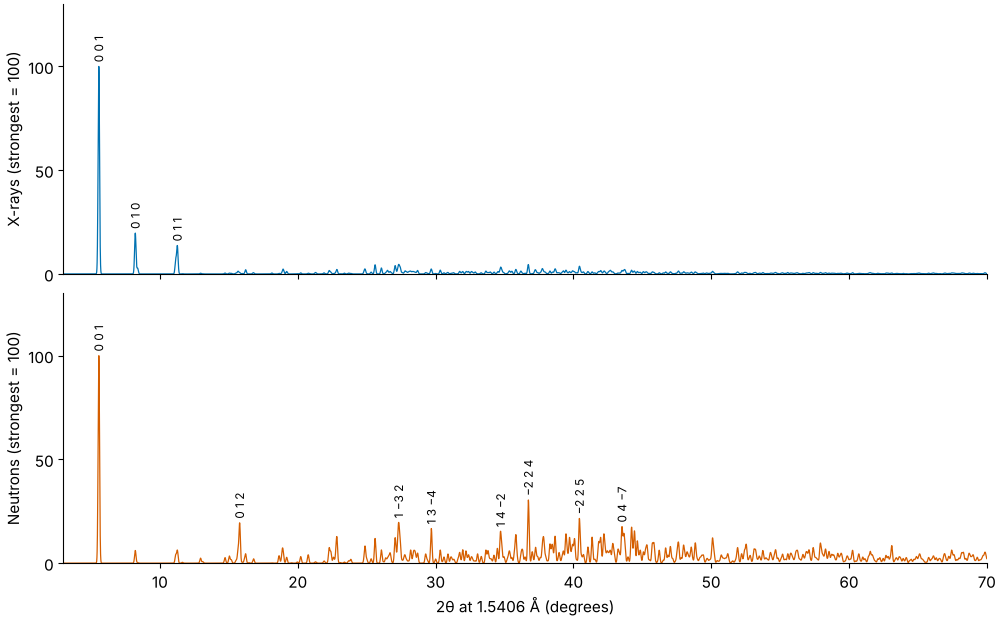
The calculated powder pattern of S103, for X-rays (top) and neutrons (bottom). Lines are given a full width of 0.12°, and some strong peaks are labelled, in the conventional cell of S103, by the reflection that adds the most at their top.

### Polymorph S103

DFT's static cell, in P1, has a = 6.924, b = 11.235 and c = 16.876 Å, with α = 107.1°, β = 101.7° and γ = 92.6°. The thermal strain comes from the learned potential's phonons in twelve strained cells. To first order it is the elastic compliance times Σ E·γ/V, where E is a mode's energy with its zero-point part, γ its Grüneisen tensor and V the volume. At 300 K that gives 0.47%, 0.71% and 1.30% along a, b and c. The cell then has a = 6.957, b = 11.315 and c = 17.096 Å, with α = 107.1°, β = 102.7° and γ = 92.0°, which is 2.2% larger in volume. The fractional coordinates are left as DFT's.

#### Thermal motion

An atom of mass m has U = Σ E·e·e*/(m·ω²), averaged over the mesh's wave vectors and summed over the branches, where E is a mode's energy with its zero-point part and e the atom's part of its eigenvector. These come from the learned potential's harmonic phonons, on a mesh of 10×6×4. A finite mesh misses a little of the longest waves' motion. At 300 K the distinct sites have the following, in Å², with B = 8π²U for the mean.

| Element and Wyckoff letter | x | y | z | Least U | Middle | Greatest | Mean U | B |
| --- | --- | --- | --- | --- | --- | --- | --- | --- |
| F a | 0.1340 | 0.3850 | 0.5420 | 0.0160 | 0.0311 | 0.0558 | 0.0343 | 2.71 |
| F a | 0.7761 | 0.6518 | 0.0539 | 0.0180 | 0.0229 | 0.0268 | 0.0226 | 1.78 |
| F a | 0.1907 | 0.9049 | 0.2034 | 0.0210 | 0.0316 | 0.0423 | 0.0316 | 2.50 |
| F a | 0.6667 | 0.1739 | 0.2172 | 0.0194 | 0.0345 | 0.0933 | 0.0490 | 3.87 |
| F a | 0.6628 | 0.9565 | 0.7118 | 0.0163 | 0.0201 | 0.0449 | 0.0271 | 2.14 |
| F a | 0.1872 | 0.5529 | 0.1122 | 0.0192 | 0.0270 | 0.0344 | 0.0269 | 2.12 |
| F a | 0.7909 | 0.2122 | 0.4585 | 0.0194 | 0.0219 | 0.0364 | 0.0259 | 2.04 |
| F a | 0.2225 | 0.7892 | 0.8912 | 0.0183 | 0.0194 | 0.0313 | 0.0230 | 1.82 |
| F a | 0.5214 | 0.7232 | 0.6028 | 0.0192 | 0.0222 | 0.0306 | 0.0240 | 1.90 |
| F a | 0.3654 | 0.5708 | 0.9552 | 0.0200 | 0.0220 | 0.0354 | 0.0258 | 2.04 |
| F a | 0.2711 | 0.8592 | 0.7285 | 0.0194 | 0.0255 | 0.0290 | 0.0246 | 1.94 |
| F a | 0.1031 | 0.7004 | 0.4769 | 0.0157 | 0.0266 | 0.0373 | 0.0266 | 2.10 |
| F a | 0.6188 | 0.1056 | 0.5829 | 0.0175 | 0.0280 | 0.0488 | 0.0314 | 2.48 |
| F a | 0.4961 | 0.3419 | 0.5231 | 0.0159 | 0.0248 | 0.0371 | 0.0259 | 2.05 |
| F a | 0.2785 | 0.2034 | 0.2972 | 0.0178 | 0.0261 | 0.0563 | 0.0334 | 2.64 |
| F a | 0.2832 | 0.1370 | 0.1098 | 0.0184 | 0.0306 | 0.0374 | 0.0288 | 2.27 |
| F a | 0.8351 | 0.6501 | 0.8894 | 0.0162 | 0.0242 | 0.0310 | 0.0238 | 1.88 |
| F a | 0.2005 | 0.1051 | 0.5231 | 0.0141 | 0.0241 | 0.0311 | 0.0231 | 1.82 |
| F a | 0.8972 | 0.9761 | 0.0488 | 0.0194 | 0.0315 | 0.0358 | 0.0289 | 2.28 |
| F a | 0.4969 | 0.3746 | 0.0717 | 0.0196 | 0.0209 | 0.0398 | 0.0268 | 2.12 |
| F a | 0.6621 | 0.7622 | 0.4341 | 0.0158 | 0.0276 | 0.0373 | 0.0269 | 2.13 |
| F a | 0.0202 | 0.8307 | 0.3549 | 0.0233 | 0.0277 | 0.0395 | 0.0302 | 2.38 |
| F a | 0.9673 | 0.2787 | 0.0632 | 0.0172 | 0.0493 | 0.0525 | 0.0397 | 3.13 |
| F a | 0.0779 | 0.5359 | 0.3012 | 0.0151 | 0.0309 | 0.0407 | 0.0289 | 2.28 |
| F a | 0.8860 | 0.7445 | 0.7451 | 0.0147 | 0.0171 | 0.0223 | 0.0180 | 1.42 |
| F a | 0.4918 | 0.9300 | 0.1022 | 0.0150 | 0.0318 | 0.0381 | 0.0283 | 2.23 |
| F a | 0.6517 | 0.8951 | 0.8545 | 0.0149 | 0.0240 | 0.0322 | 0.0237 | 1.87 |
| F a | 0.6893 | 0.6637 | 0.2435 | 0.0180 | 0.0207 | 0.0759 | 0.0382 | 3.02 |
| F a | 0.6676 | 0.4918 | 0.3309 | 0.0179 | 0.0537 | 0.0664 | 0.0460 | 3.63 |
| F a | 0.8048 | 0.5117 | 0.5064 | 0.0198 | 0.0264 | 0.0759 | 0.0407 | 3.22 |
| F a | 0.5705 | 0.9825 | 0.3060 | 0.0203 | 0.0235 | 0.0454 | 0.0297 | 2.35 |
| F a | 0.9982 | 0.9743 | 0.6160 | 0.0182 | 0.0273 | 0.0376 | 0.0277 | 2.19 |
| K a | 0.8425 | 0.4970 | 0.1439 | 0.0171 | 0.0198 | 0.0275 | 0.0215 | 1.69 |
| K a | 0.4243 | 0.1203 | 0.4269 | 0.0155 | 0.0260 | 0.0389 | 0.0268 | 2.11 |
| K a | 0.8905 | 0.7464 | 0.5928 | 0.0171 | 0.0281 | 0.0481 | 0.0311 | 2.46 |
| K a | 0.3429 | 0.9144 | 0.5775 | 0.0197 | 0.0213 | 0.0396 | 0.0269 | 2.12 |
| K a | 0.5911 | 0.7917 | 0.9647 | 0.0165 | 0.0183 | 0.0221 | 0.0190 | 1.50 |
| K a | 0.8527 | 0.9936 | 0.4673 | 0.0172 | 0.0211 | 0.0261 | 0.0215 | 1.70 |
| Rb a | 0.9378 | 0.3265 | 0.3627 | 0.0215 | 0.0275 | 0.0649 | 0.0380 | 3.00 |
| Rb a | 0.3446 | 0.7398 | 0.2882 | 0.0195 | 0.0246 | 0.0404 | 0.0282 | 2.23 |
| Rb a | 0.1338 | 0.7574 | 0.0374 | 0.0179 | 0.0201 | 0.0322 | 0.0234 | 1.85 |
| Rb a | 0.4076 | 0.5363 | 0.4592 | 0.0196 | 0.0227 | 0.0516 | 0.0313 | 2.47 |
| Rb a | 0.3323 | 0.3851 | 0.2096 | 0.0182 | 0.0266 | 0.0371 | 0.0273 | 2.16 |
| Rb a | 0.8127 | 0.8652 | 0.2016 | 0.0185 | 0.0237 | 0.0605 | 0.0342 | 2.70 |
| Au a | 0.5903 | 0.2549 | 0.9447 | 0.0141 | 0.0250 | 0.0335 | 0.0242 | 1.91 |
| Au a | 0.3750 | 0.5103 | 0.7464 | 0.0106 | 0.0118 | 0.0275 | 0.0166 | 1.31 |
| Au a | 0.0817 | 0.3370 | 0.7351 | 0.0090 | 0.0136 | 0.0228 | 0.0151 | 1.20 |
| Au a | 0.4570 | 0.2871 | 0.7894 | 0.0114 | 0.0134 | 0.0195 | 0.0148 | 1.16 |
| Au a | 0.7159 | 0.4146 | 0.7219 | 0.0096 | 0.0189 | 0.0299 | 0.0195 | 1.54 |
| Au a | 0.8623 | 0.3026 | 0.8529 | 0.0105 | 0.0167 | 0.0254 | 0.0175 | 1.38 |
| Au a | 0.1807 | 0.1729 | 0.8569 | 0.0107 | 0.0129 | 0.0208 | 0.0148 | 1.17 |
| Hg a | 0.0449 | 0.9259 | 0.8296 | 0.0100 | 0.0250 | 0.0417 | 0.0256 | 2.02 |
| Hg a | 0.0379 | 0.0925 | 0.9792 | 0.0137 | 0.0205 | 0.0339 | 0.0227 | 1.79 |
| Hg a | 0.3521 | 0.2757 | 0.6185 | 0.0118 | 0.0168 | 0.0268 | 0.0185 | 1.46 |
| Hg a | 0.4842 | 0.0423 | 0.8088 | 0.0098 | 0.0231 | 0.0372 | 0.0234 | 1.84 |
| Hg a | 0.6728 | 0.4962 | 0.9317 | 0.0105 | 0.0206 | 0.0350 | 0.0221 | 1.74 |
| Hg a | 0.0625 | 0.5961 | 0.8088 | 0.0096 | 0.0166 | 0.0333 | 0.0198 | 1.56 |
| Hg a | 0.8616 | 0.1161 | 0.7008 | 0.0107 | 0.0177 | 0.0215 | 0.0167 | 1.31 |
| Tl a | 0.6331 | 0.1196 | 0.0640 | 0.0151 | 0.0256 | 0.0369 | 0.0259 | 2.04 |
| Tl a | 0.8706 | 0.6602 | 0.3648 | 0.0128 | 0.0142 | 0.0303 | 0.0191 | 1.51 |
| Tl a | 0.3962 | 0.0571 | 0.2119 | 0.0137 | 0.0186 | 0.0251 | 0.0191 | 1.51 |
| Tl a | 0.5290 | 0.7199 | 0.7328 | 0.0113 | 0.0193 | 0.0225 | 0.0177 | 1.40 |
| Tl a | 0.2033 | 0.4094 | 0.9914 | 0.0132 | 0.0197 | 0.0234 | 0.0188 | 1.48 |
| Tl a | 0.8377 | 0.3735 | 0.5740 | 0.0155 | 0.0182 | 0.0295 | 0.0211 | 1.66 |

| T (K) | Mean U of F | Mean U of K | Mean U of Rb | Mean U of Au | Mean U of Hg | Mean U of Tl |
| --- | --- | --- | --- | --- | --- | --- |
| 0 | 0.0055 | 0.0039 | 0.0031 | 0.0014 | 0.0016 | 0.0016 |
| 100 | 0.0114 | 0.0090 | 0.0105 | 0.0060 | 0.0072 | 0.0069 |
| 200 | 0.0202 | 0.0166 | 0.0204 | 0.0117 | 0.0142 | 0.0136 |
| 300 | 0.0294 | 0.0244 | 0.0304 | 0.0175 | 0.0212 | 0.0203 |
| 400 | 0.0388 | 0.0324 | 0.0404 | 0.0233 | 0.0283 | 0.0270 |
| 600 | 0.0578 | 0.0484 | 0.0606 | 0.0349 | 0.0424 | 0.0404 |
| 900 | 0.0864 | 0.0724 | 0.0908 | 0.0523 | 0.0635 | 0.0606 |

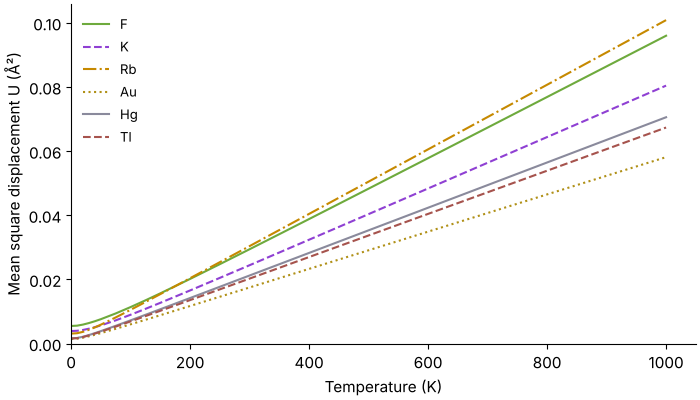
The harmonic mean square displacement along one direction in S103, averaged over directions and over each element's atoms. What remains at 0 K is zero-point motion.

#### The strongest X-ray line, worked through

For 0 0 1, d = 15.8611 Å, so 2θ = 5.57° and sin θ/λ = 0.0315 per Å. Each element's sum is over its atoms in the calculated cell of 64, and holds their phases and thermal factors.

| Element | f (electrons) | Sum, real part | Imaginary part |
| --- | --- | --- | --- |
| F | 8.93 | −1.973 | 3.918 |
| K | 18.65 | −1.996 | 0.196 |
| Rb | 36.55 | −0.331 | 4.130 |
| Au | 78.55 | 2.115 | −5.862 |
| Hg | 79.53 | 2.058 | −4.911 |
| Tl | 80.48 | 0.493 | 0.617 |

Adding f times each sum gives |F| = 682.5 electrons. The line's strength is |F|² times the number of equivalent reflections, 2, times the Lorentz and polarisation factor (1 + cos²2θ)/(sin²θ·cos θ) = 845.0. Neutrons have the same form without the factor 1 + cos²2θ.

#### Lines

From 2θ = 3.1° to 70°, 401 distinct reflections reach 1% of the strongest for X-rays or for neutrons. These are the 150 strongest. Reflections that overlap are listed apart.

| h k l | d (Å) | 2θ (°) | Equivalents | X-ray F (electrons) | X-ray strength (strongest = 100) | Neutron F (fm) | Neutron strength (strongest = 100) |
| --- | --- | --- | --- | --- | --- | --- | --- |
| 0 0 1 | 15.8611 | 5.57 | 2 | 682.5 | 100.0 | 55.8 | 100.0 |
| 0 1 0 | 10.7557 | 8.21 | 2 | 447.1 | 19.7 | 20.3 | 6.1 |
| 0 1 −1 | 10.5422 | 8.38 | 2 | 171.2 | 2.8 | 4.0 | 0.2 |
| 0 0 2 | 7.9305 | 11.15 | 2 | 352.6 | 6.6 | 21.7 | 3.8 |
| 0 1 1 | 7.8469 | 11.27 | 2 | 504.3 | 13.2 | 27.7 | 6.1 |
| 1 −1 0 | 6.0107 | 14.73 | 2 | 119.8 | 0.4 | 24.0 | 2.7 |
| 1 0 −2 | 5.8868 | 15.04 | 2 | 115.5 | 0.4 | 27.6 | 3.4 |
| 0 2 −1 | 5.6515 | 15.67 | 2 | 219.1 | 1.3 | 37.1 | 5.7 |
| 0 1 2 | 5.6089 | 15.79 | 2 | 157.2 | 0.6 | 68.5 | 19.0 |
| 0 1 −3 | 5.4591 | 16.22 | 2 | 281.3 | 2.0 | 27.5 | 2.9 |
| 1 0 −3 | 4.7549 | 18.65 | 2 | 123.1 | 0.3 | 35.0 | 3.6 |
| 1 −1 2 | 4.6965 | 18.88 | 2 | 162.9 | 0.5 | 42.2 | 5.1 |
| 1 1 1 | 4.6817 | 18.94 | 2 | 311.6 | 1.8 | 33.1 | 3.1 |
| 1 0 2 | 4.6196 | 19.20 | 2 | 261.6 | 1.2 | 31.9 | 2.8 |
| 1 −2 1 | 4.3887 | 20.22 | 2 | 180.8 | 0.5 | 35.6 | 3.2 |
| 1 2 −3 | 3.9864 | 22.28 | 2 | 352.9 | 1.6 | 58.6 | 7.1 |
| 0 0 4 | 3.9653 | 22.40 | 2 | 252.7 | 0.8 | 50.6 | 5.2 |
| 1 1 2 | 3.9023 | 22.77 | 2 | 199.4 | 0.5 | 43.9 | 3.8 |
| 1 −1 3 | 3.8898 | 22.84 | 2 | 402.7 | 2.0 | 75.7 | 11.3 |
| 1 −2 3 | 3.5752 | 24.88 | 2 | 449.9 | 2.1 | 67.9 | 7.7 |
| 2 0 −1 | 3.4751 | 25.61 | 2 | 677.8 | 4.4 | 86.7 | 11.9 |
| 2 0 −2 | 3.4153 | 26.07 | 2 | 556.9 | 2.9 | 64.5 | 6.4 |
| −2 1 1 | 3.3478 | 26.61 | 2 | 216.1 | 0.4 | 42.1 | 2.6 |
| 0 1 −5 | 3.3350 | 26.71 | 2 | 353.3 | 1.1 | 56.2 | 4.6 |
| 1 1 −5 | 3.2917 | 27.07 | 2 | 578.7 | 2.9 | 78.1 | 8.7 |
| 0 3 1 | 3.2856 | 27.12 | 2 | 301.5 | 0.8 | 43.7 | 2.7 |
| 1 1 3 | 3.2674 | 27.27 | 2 | 267.6 | 0.6 | 51.1 | 3.7 |
| 2 1 −1 | 3.2673 | 27.27 | 2 | 281.7 | 0.7 | 44.8 | 2.8 |
| 1 3 −2 | 3.2669 | 27.28 | 2 | 361.9 | 1.1 | 53.0 | 3.9 |
| 1 −3 2 | 3.2589 | 27.34 | 2 | 612.8 | 3.1 | 98.4 | 13.5 |
| 1 −1 4 | 3.2479 | 27.44 | 2 | 569.7 | 2.7 | 79.3 | 8.7 |
| 1 3 −1 | 3.2085 | 27.78 | 2 | 401.2 | 1.3 | 48.8 | 3.2 |
| 2 −1 1 | 3.1625 | 28.19 | 2 | 377.3 | 1.1 | 68.5 | 6.2 |
| −1 3 1 | 3.1416 | 28.39 | 2 | 276.8 | 0.6 | 50.9 | 3.4 |
| 1 2 2 | 3.1347 | 28.45 | 2 | 277.9 | 0.6 | 51.6 | 3.4 |
| 2 1 0 | 3.1261 | 28.53 | 2 | 267.3 | 0.5 | 56.7 | 4.1 |
| 1 0 4 | 3.1074 | 28.71 | 2 | 431.6 | 1.4 | 57.6 | 4.2 |
| 1 −3 3 | 3.0476 | 29.28 | 2 | 299.6 | 0.6 | 59.4 | 4.3 |
| 1 3 −4 | 3.0060 | 29.70 | 2 | 523.5 | 1.9 | 115.6 | 15.9 |
| 0 3 2 | 2.9434 | 30.34 | 2 | 450.8 | 1.4 | 60.5 | 4.2 |
| −1 3 2 | 2.8914 | 30.90 | 2 | 318.5 | 0.7 | 63.0 | 4.4 |
| 0 1 5 | 2.8158 | 31.75 | 2 | 448.5 | 1.2 | 68.8 | 5.0 |
| 1 3 1 | 2.7965 | 31.98 | 2 | 348.6 | 0.7 | 59.2 | 3.6 |
| 1 1 4 | 2.7776 | 32.20 | 2 | 338.3 | 0.7 | 71.2 | 5.2 |
| 1 −2 5 | 2.7081 | 33.05 | 2 | 123.3 | 0.1 | 67.6 | 4.5 |
| 2 1 −5 | 2.6862 | 33.33 | 2 | 245.0 | 0.3 | 52.8 | 2.7 |
| −2 2 3 | 2.6611 | 33.65 | 2 | 501.9 | 1.4 | 80.7 | 6.2 |
| 2 −1 3 | 2.6487 | 33.81 | 2 | 199.1 | 0.2 | 59.0 | 3.3 |
| 2 −3 0 | 2.5986 | 34.49 | 2 | 313.3 | 0.5 | 87.8 | 7.0 |
| 1 4 −2 | 2.5830 | 34.70 | 2 | 650.0 | 2.1 | 116.4 | 12.1 |
| 1 4 −3 | 2.5753 | 34.81 | 2 | 432.5 | 0.9 | 71.1 | 4.5 |
| 1 3 2 | 2.5387 | 35.33 | 2 | 451.1 | 1.0 | 64.7 | 3.6 |
| 0 3 −6 | 2.5342 | 35.39 | 2 | 411.1 | 0.8 | 64.2 | 3.5 |
| 1 4 −1 | 2.5242 | 35.54 | 2 | 515.0 | 1.3 | 55.7 | 2.6 |
| 1 −3 5 | 2.5115 | 35.72 | 2 | 162.3 | 0.1 | 72.5 | 4.4 |
| 1 3 −6 | 2.5044 | 35.83 | 2 | 604.9 | 1.7 | 94.6 | 7.5 |
| 1 4 −4 | 2.5030 | 35.85 | 2 | 225.9 | 0.2 | 59.7 | 3.0 |
| −2 1 5 | 2.4761 | 36.25 | 2 | 241.1 | 0.3 | 68.1 | 3.8 |
| −1 2 5 | 2.4710 | 36.33 | 2 | 218.7 | 0.2 | 76.3 | 4.8 |
| 0 4 −5 | 2.4599 | 36.50 | 2 | 277.4 | 0.3 | 59.5 | 2.9 |
| −2 2 4 | 2.4450 | 36.73 | 2 | 891.9 | 3.5 | 158.4 | 20.2 |
| 2 3 −4 | 2.4448 | 36.73 | 2 | 438.7 | 0.9 | 85.1 | 5.8 |
| −2 3 2 | 2.4418 | 36.78 | 2 | 220.1 | 0.2 | 87.2 | 6.1 |
| 2 1 −6 | 2.4276 | 37.00 | 2 | 100.3 | 0.0 | 72.0 | 4.1 |
| 1 4 0 | 2.4115 | 37.26 | 2 | 516.0 | 1.1 | 87.2 | 6.0 |
| 1 4 −5 | 2.3809 | 37.75 | 2 | 691.4 | 2.0 | 92.0 | 6.5 |
| 2 0 −6 | 2.3774 | 37.81 | 2 | 270.6 | 0.3 | 67.3 | 3.5 |
| 1 −2 6 | 2.3747 | 37.86 | 2 | 393.4 | 0.6 | 105.3 | 8.4 |
| 2 −2 4 | 2.3482 | 38.30 | 2 | 592.1 | 1.4 | 109.7 | 9.0 |
| 2 2 2 | 2.3409 | 38.42 | 2 | 142.0 | 0.1 | 88.7 | 5.8 |
| 2 3 0 | 2.3365 | 38.50 | 2 | 389.0 | 0.6 | 73.0 | 3.9 |
| −1 4 2 | 2.3285 | 38.64 | 2 | 456.2 | 0.8 | 71.9 | 3.8 |
| 0 3 4 | 2.3259 | 38.68 | 2 | 590.7 | 1.4 | 116.2 | 9.9 |
| 2 0 4 | 2.3098 | 38.96 | 2 | 331.3 | 0.4 | 80.1 | 4.6 |
| −2 3 3 | 2.2975 | 39.18 | 2 | 410.5 | 0.6 | 60.9 | 2.7 |
| 1 3 3 | 2.2918 | 39.28 | 2 | 603.4 | 1.4 | 87.0 | 5.4 |
| 1 0 6 | 2.2818 | 39.46 | 2 | 666.7 | 1.7 | 133.1 | 12.5 |
| 3 0 −3 | 2.2769 | 39.55 | 2 | 340.4 | 0.4 | 75.7 | 4.0 |
| 0 4 −6 | 2.2675 | 39.72 | 2 | 516.9 | 1.0 | 122.7 | 10.5 |
| 3 1 −2 | 2.2548 | 39.95 | 2 | 537.3 | 1.1 | 95.2 | 6.3 |
| 1 −4 5 | 2.2472 | 40.09 | 2 | 451.2 | 0.7 | 121.8 | 10.2 |
| 1 4 −6 | 2.2297 | 40.42 | 2 | 588.8 | 1.2 | 83.8 | 4.7 |
| −2 2 5 | 2.2289 | 40.44 | 2 | 680.5 | 1.7 | 147.2 | 14.6 |
| 2 −4 0 | 2.2209 | 40.59 | 2 | 356.9 | 0.5 | 63.9 | 2.7 |
| 2 −3 4 | 2.2128 | 40.74 | 2 | 462.7 | 0.8 | 72.4 | 3.5 |
| 3 0 −4 | 2.1968 | 41.05 | 2 | 408.7 | 0.6 | 72.1 | 3.4 |
| 3 1 −4 | 2.1814 | 41.36 | 2 | 476.0 | 0.8 | 124.0 | 10.0 |
| 2 4 −3 | 2.1574 | 41.84 | 2 | 370.5 | 0.5 | 73.0 | 3.4 |
| 2 2 −7 | 2.1558 | 41.87 | 2 | 204.0 | 0.1 | 72.8 | 3.4 |
| 0 5 0 | 2.1511 | 41.97 | 2 | 381.8 | 0.5 | 90.6 | 5.2 |
| −1 1 7 | 2.1502 | 41.99 | 2 | 524.6 | 0.9 | 96.2 | 5.9 |
| 2 4 −2 | 2.1395 | 42.20 | 2 | 369.8 | 0.4 | 104.1 | 6.8 |
| 2 2 3 | 2.1388 | 42.22 | 2 | 306.6 | 0.3 | 70.0 | 3.1 |
| 2 0 −7 | 2.1340 | 42.32 | 2 | 370.0 | 0.4 | 81.4 | 4.1 |
| 0 2 6 | 2.1265 | 42.47 | 2 | 96.4 | 0.0 | 78.2 | 3.8 |
| 1 1 −8 | 2.1179 | 42.66 | 2 | 421.5 | 0.6 | 66.3 | 2.7 |
| 3 −2 1 | 2.1087 | 42.85 | 2 | 439.7 | 0.6 | 113.9 | 7.9 |
| 1 5 −4 | 2.1042 | 42.95 | 2 | 183.6 | 0.1 | 71.5 | 3.1 |
| 1 −1 7 | 2.0915 | 43.22 | 2 | 328.1 | 0.3 | 71.6 | 3.1 |
| 0 3 5 | 2.0784 | 43.51 | 2 | 395.5 | 0.5 | 80.3 | 3.8 |
| 0 4 −7 | 2.0776 | 43.53 | 2 | 493.7 | 0.7 | 122.3 | 8.9 |
| 3 2 −1 | 2.0718 | 43.65 | 2 | 522.8 | 0.8 | 108.0 | 6.9 |
| 3 −1 2 | 2.0710 | 43.67 | 2 | 373.5 | 0.4 | 83.1 | 4.1 |
| 3 1 1 | 2.0579 | 43.96 | 2 | 318.2 | 0.3 | 71.8 | 3.0 |
| 2 3 2 | 2.0463 | 44.23 | 2 | 627.6 | 1.2 | 137.0 | 10.8 |
| 2 3 −7 | 2.0460 | 44.23 | 2 | 377.7 | 0.4 | 79.1 | 3.6 |
| 1 0 −8 | 2.0398 | 44.38 | 2 | 446.3 | 0.6 | 72.4 | 3.0 |
| −1 5 1 | 2.0369 | 44.44 | 2 | 545.2 | 0.9 | 147.1 | 12.4 |
| 3 −2 2 | 2.0283 | 44.64 | 2 | 602.2 | 1.0 | 129.2 | 9.5 |
| 3 2 −5 | 2.0187 | 44.86 | 2 | 482.5 | 0.7 | 99.6 | 5.6 |
| −3 1 5 | 2.0102 | 45.06 | 2 | 468.5 | 0.6 | 70.9 | 2.8 |
| 3 −3 0 | 2.0036 | 45.22 | 2 | 300.6 | 0.3 | 78.2 | 3.4 |
| −3 3 1 | 1.9982 | 45.35 | 2 | 442.0 | 0.5 | 110.5 | 6.7 |
| 0 0 8 | 1.9826 | 45.73 | 2 | 570.6 | 0.9 | 122.9 | 8.2 |
| 3 −3 1 | 1.9775 | 45.85 | 2 | 426.4 | 0.5 | 112.0 | 6.8 |
| 3 0 −6 | 1.9623 | 46.23 | 2 | 348.8 | 0.3 | 89.2 | 4.2 |
| −1 5 2 | 1.9369 | 46.87 | 2 | 332.9 | 0.3 | 84.0 | 3.7 |
| 3 2 −6 | 1.9303 | 47.04 | 2 | 545.4 | 0.8 | 101.5 | 5.3 |
| 3 0 3 | 1.9107 | 47.55 | 2 | 318.5 | 0.3 | 89.5 | 4.1 |
| 2 −4 5 | 1.9080 | 47.62 | 2 | 419.2 | 0.4 | 74.4 | 2.8 |
| −1 1 8 | 1.9068 | 47.65 | 2 | 460.8 | 0.5 | 87.1 | 3.8 |
| 2 3 3 | 1.8948 | 47.98 | 2 | 410.2 | 0.4 | 79.8 | 3.2 |
| −2 4 4 | 1.8625 | 48.86 | 2 | 285.8 | 0.2 | 97.0 | 4.6 |
| 0 6 −5 | 1.8199 | 50.08 | 2 | 391.7 | 0.3 | 83.4 | 3.2 |
| −3 3 4 | 1.8192 | 50.10 | 2 | 358.7 | 0.3 | 80.5 | 3.0 |
| 3 −2 4 | 1.8158 | 50.20 | 2 | 328.9 | 0.2 | 79.7 | 3.0 |
| 1 6 −4 | 1.7979 | 50.74 | 2 | 147.6 | 0.0 | 76.5 | 2.7 |
| 2 2 5 | 1.7826 | 51.20 | 2 | 308.7 | 0.2 | 79.5 | 2.8 |
| 2 3 4 | 1.7508 | 52.20 | 2 | 331.8 | 0.2 | 82.7 | 3.0 |
| 1 6 −1 | 1.7449 | 52.39 | 2 | 376.9 | 0.3 | 79.5 | 2.7 |
| 3 −4 3 | 1.7312 | 52.84 | 2 | 298.9 | 0.2 | 83.8 | 3.0 |
| −1 6 1 | 1.7231 | 53.11 | 2 | 312.4 | 0.2 | 86.4 | 3.2 |
| 2 5 −7 | 1.7196 | 53.23 | 2 | 449.9 | 0.4 | 102.4 | 4.4 |
| 4 1 −2 | 1.7042 | 53.74 | 2 | 578.7 | 0.6 | 115.6 | 5.6 |
| 1 6 0 | 1.6886 | 54.28 | 2 | 268.3 | 0.1 | 90.9 | 3.4 |
| 2 −6 3 | 1.6631 | 55.18 | 2 | 462.1 | 0.4 | 89.8 | 3.2 |
| 0 4 6 | 1.6477 | 55.74 | 2 | 364.4 | 0.2 | 88.9 | 3.1 |
| 2 1 −10 | 1.6361 | 56.18 | 2 | 395.7 | 0.3 | 84.9 | 2.8 |
| 1 4 −10 | 1.6231 | 56.67 | 2 | 256.0 | 0.1 | 85.3 | 2.8 |
| 2 3 −10 | 1.6179 | 56.86 | 2 | 305.8 | 0.2 | 82.7 | 2.6 |
| 0 7 −3 | 1.6152 | 56.97 | 2 | 457.3 | 0.3 | 94.8 | 3.4 |
| 3 2 −9 | 1.6116 | 57.11 | 2 | 412.1 | 0.3 | 89.3 | 3.0 |
| 0 7 −2 | 1.6038 | 57.41 | 2 | 429.4 | 0.3 | 117.9 | 5.2 |
| −3 5 2 | 1.5912 | 57.91 | 2 | 531.1 | 0.4 | 114.6 | 4.8 |
| 3 1 5 | 1.5811 | 58.31 | 2 | 377.7 | 0.2 | 89.0 | 2.9 |
| −1 6 3 | 1.5751 | 58.56 | 2 | 344.8 | 0.2 | 98.6 | 3.5 |
| 3 5 −6 | 1.5598 | 59.19 | 2 | 324.3 | 0.2 | 84.7 | 2.6 |
| 1 −3 10 | 1.5342 | 60.28 | 2 | 544.2 | 0.4 | 107.5 | 4.0 |
| −4 2 6 | 1.5057 | 61.54 | 2 | 517.5 | 0.4 | 91.1 | 2.8 |
| 3 −1 7 | 1.4721 | 63.10 | 2 | 435.4 | 0.2 | 134.9 | 5.9 |

### Limits

As a test, six supercells were drawn from the harmonic phonons' own distribution of displacements, with zero-point motion. This is the rms force that the harmonic constants miss in them, as a share of the whole, at the first of 100, 300 and 600 K where it passes 40%. The test's supercell is smaller than the phonons', and has harmonic constants of its own. A large share need not shift an element's mean frequency much.

| T (K) | All atoms of S103 | F | K | Rb | Au | Hg | Tl |
| --- | --- | --- | --- | --- | --- | --- | --- |
| 300 | 50% | 52% | 52% | 52% | 35% | 56% | 48% |

Texture, absorption, anomalous scattering and diffuse scattering are left out. Neutrons are strongly absorbed by natural Hg, and that absorption is left out. In S103 50% of the rms force at 300 K isn't harmonic, so its values at that temperature and above are rough. No separate long-range electric term is added to the phonons, so the splitting of longitudinal from transverse optical modes is missing at Γ and rough near it.

The expansion behind the warm cell proved to hang on the size of the strains used to find it, so that cell and its lines' angles are rough.

## Local structure and the atoms' vibrations of polymorph S103

The phonons here are calculated in the learned interatomic potential that was used for the structure search.

Total scattering and X-ray absorption fine structure see distances between atoms, blurred by vibration. Neighbours tend to move together, so the blur is less than their separate motions would give. For two atoms joined by the unit vector d, the mean square relative displacement is σ² = d·U₁·d + d·U₂·d − 2⟨(d·u₁)(d·u₂)⟩, where U is an atom's own mean square displacement and the last term is summed over all the phonons with their phases.

### Polymorph S103

The phonons are the learned potential's, from a supercell of 2368 atoms and a mesh of 10×6×4 wave vectors. Distances are those of its static structure, with no thermal expansion.

#### Near contacts

Each row is a set of contacts that symmetry makes equal, in the first shell of its two elements. Two elements are listed if their shortest distance is within 1.25 times the larger of their nearest-neighbour distances. A shell ends at the widest gap in their distances that begins within 1.35 times the shortest. σ² is in Å². The last column is the share of the two atoms' separate motion at 300 K that their moving together removes.

| Pair | Length (Å) | In the primitive cell | σ² at 20 K | σ² at 100 K | σ² at 200 K | σ² at 300 K | σ² at 450 K | σ² at 600 K | Correlation |
| --- | --- | --- | --- | --- | --- | --- | --- | --- | --- |
| K–F | 2.485 | 1 | 0.0052 | 0.0056 | 0.0076 | 0.0102 | 0.0144 | 0.0188 | 77% |
| K–F | 2.491 | 1 | 0.0054 | 0.0060 | 0.0083 | 0.0112 | 0.0159 | 0.0208 | 82% |
| K–F | 2.521 | 1 | 0.0052 | 0.0061 | 0.0087 | 0.0118 | 0.0169 | 0.0222 | 65% |
| K–F | 2.530 | 1 | 0.0057 | 0.0065 | 0.0092 | 0.0125 | 0.0180 | 0.0236 | 78% |
| K–F | 2.553 | 1 | 0.0058 | 0.0067 | 0.0095 | 0.0130 | 0.0186 | 0.0244 | 67% |
| K–F | 2.554 | 1 | 0.0057 | 0.0067 | 0.0097 | 0.0134 | 0.0193 | 0.0253 | 65% |
| K–F | 2.561 | 1 | 0.0061 | 0.0073 | 0.0109 | 0.0151 | 0.0218 | 0.0286 | 71% |
| K–F | 2.568 | 1 | 0.0063 | 0.0080 | 0.0123 | 0.0172 | 0.0249 | 0.0328 | 76% |
| K–F | 2.570 | 1 | 0.0059 | 0.0070 | 0.0102 | 0.0141 | 0.0203 | 0.0267 | 68% |
| K–F | 2.589 | 1 | 0.0058 | 0.0068 | 0.0097 | 0.0134 | 0.0192 | 0.0252 | 65% |
| K–F | 2.590 | 1 | 0.0070 | 0.0084 | 0.0127 | 0.0178 | 0.0258 | 0.0340 | 68% |
| K–F | 2.596 | 1 | 0.0060 | 0.0069 | 0.0100 | 0.0137 | 0.0197 | 0.0259 | 68% |
| K–F | 2.598 | 1 | 0.0063 | 0.0075 | 0.0112 | 0.0156 | 0.0226 | 0.0297 | 63% |
| K–F | 2.604 | 1 | 0.0068 | 0.0082 | 0.0123 | 0.0172 | 0.0250 | 0.0329 | 73% |
| K–F | 2.611 | 1 | 0.0066 | 0.0079 | 0.0119 | 0.0166 | 0.0241 | 0.0317 | 61% |
| K–F | 2.614 | 1 | 0.0063 | 0.0078 | 0.0118 | 0.0165 | 0.0239 | 0.0315 | 59% |
| K–F | 2.617 | 1 | 0.0069 | 0.0085 | 0.0129 | 0.0181 | 0.0263 | 0.0346 | 64% |
| K–F | 2.619 | 1 | 0.0055 | 0.0072 | 0.0109 | 0.0151 | 0.0218 | 0.0287 | 53% |
| K–F | 2.628 | 1 | 0.0069 | 0.0084 | 0.0128 | 0.0180 | 0.0262 | 0.0345 | 58% |
| K–F | 2.642 | 1 | 0.0070 | 0.0086 | 0.0133 | 0.0186 | 0.0271 | 0.0357 | 63% |
| K–F | 2.653 | 1 | 0.0065 | 0.0086 | 0.0133 | 0.0188 | 0.0273 | 0.0360 | 48% |
| K–F | 2.657 | 1 | 0.0071 | 0.0099 | 0.0159 | 0.0226 | 0.0331 | 0.0437 | 55% |
| K–F | 2.664 | 1 | 0.0074 | 0.0094 | 0.0147 | 0.0208 | 0.0304 | 0.0401 | 61% |
| K–F | 2.684 | 1 | 0.0072 | 0.0094 | 0.0148 | 0.0210 | 0.0306 | 0.0404 | 50% |
| K–F | 2.696 | 1 | 0.0067 | 0.0095 | 0.0152 | 0.0217 | 0.0316 | 0.0418 | 43% |
| K–F | 2.704 | 1 | 0.0082 | 0.0112 | 0.0183 | 0.0262 | 0.0384 | 0.0508 | 50% |
| K–F | 2.704 | 1 | 0.0080 | 0.0106 | 0.0170 | 0.0242 | 0.0355 | 0.0469 | 52% |
| K–F | 2.711 | 1 | 0.0072 | 0.0112 | 0.0186 | 0.0267 | 0.0392 | 0.0518 | 36% |
| K–F | 2.712 | 1 | 0.0091 | 0.0133 | 0.0223 | 0.0322 | 0.0474 | 0.0628 | 51% |
| K–F | 2.712 | 1 | 0.0083 | 0.0116 | 0.0190 | 0.0272 | 0.0399 | 0.0529 | 43% |
| K–F | 2.718 | 1 | 0.0086 | 0.0117 | 0.0193 | 0.0276 | 0.0406 | 0.0537 | 44% |
| K–F | 2.722 | 1 | 0.0080 | 0.0107 | 0.0173 | 0.0247 | 0.0361 | 0.0478 | 48% |
| K–F | 2.740 | 1 | 0.0096 | 0.0143 | 0.0244 | 0.0353 | 0.0521 | 0.0690 | 35% |
| K–F | 2.743 | 1 | 0.0099 | 0.0150 | 0.0256 | 0.0372 | 0.0549 | 0.0728 | 36% |
| K–F | 2.779 | 1 | 0.0087 | 0.0131 | 0.0222 | 0.0321 | 0.0473 | 0.0626 | 35% |
| K–F | 2.860 | 1 | 0.0085 | 0.0142 | 0.0244 | 0.0354 | 0.0523 | 0.0693 | 18% |
| K–F | 2.914 | 1 | 0.0117 | 0.0208 | 0.0373 | 0.0547 | 0.0812 | 0.1079 | 14% |
| K–F | 3.008 | 1 | 0.0124 | 0.0233 | 0.0423 | 0.0621 | 0.0924 | 0.1227 | 2% |
| K–F | 3.034 | 1 | 0.0110 | 0.0226 | 0.0411 | 0.0605 | 0.0898 | 0.1194 | 1% |
| K–F | 3.063 | 1 | 0.0090 | 0.0185 | 0.0333 | 0.0488 | 0.0723 | 0.0960 | 0% |
| K–F | 3.297 | 1 | 0.0105 | 0.0228 | 0.0418 | 0.0614 | 0.0913 | 0.1213 | −6% |
| Rb–F | 2.638 | 1 | 0.0044 | 0.0056 | 0.0084 | 0.0117 | 0.0168 | 0.0221 | 81% |
| Rb–F | 2.639 | 1 | 0.0050 | 0.0058 | 0.0085 | 0.0118 | 0.0170 | 0.0223 | 73% |
| Rb–F | 2.644 | 1 | 0.0050 | 0.0060 | 0.0089 | 0.0124 | 0.0178 | 0.0235 | 71% |
| Rb–F | 2.718 | 1 | 0.0062 | 0.0087 | 0.0141 | 0.0202 | 0.0295 | 0.0391 | 84% |
| Rb–F | 2.720 | 1 | 0.0060 | 0.0076 | 0.0118 | 0.0166 | 0.0243 | 0.0320 | 69% |
| Rb–F | 2.733 | 1 | 0.0060 | 0.0074 | 0.0115 | 0.0162 | 0.0237 | 0.0312 | 65% |
| Rb–F | 2.733 | 1 | 0.0061 | 0.0082 | 0.0131 | 0.0186 | 0.0272 | 0.0359 | 62% |
| Rb–F | 2.739 | 1 | 0.0058 | 0.0074 | 0.0115 | 0.0162 | 0.0235 | 0.0310 | 64% |
| Rb–F | 2.740 | 1 | 0.0057 | 0.0079 | 0.0125 | 0.0178 | 0.0260 | 0.0344 | 68% |
| Rb–F | 2.757 | 1 | 0.0060 | 0.0078 | 0.0123 | 0.0173 | 0.0253 | 0.0334 | 68% |
| Rb–F | 2.759 | 1 | 0.0061 | 0.0079 | 0.0125 | 0.0177 | 0.0259 | 0.0342 | 60% |
| Rb–F | 2.759 | 1 | 0.0067 | 0.0091 | 0.0149 | 0.0213 | 0.0313 | 0.0414 | 82% |
| Rb–F | 2.760 | 1 | 0.0059 | 0.0084 | 0.0137 | 0.0196 | 0.0287 | 0.0379 | 67% |
| Rb–F | 2.761 | 1 | 0.0057 | 0.0075 | 0.0118 | 0.0167 | 0.0243 | 0.0321 | 60% |
| Rb–F | 2.781 | 1 | 0.0066 | 0.0086 | 0.0138 | 0.0197 | 0.0288 | 0.0380 | 57% |
| Rb–F | 2.786 | 1 | 0.0066 | 0.0089 | 0.0145 | 0.0207 | 0.0303 | 0.0401 | 58% |
| Rb–F | 2.794 | 1 | 0.0058 | 0.0090 | 0.0151 | 0.0216 | 0.0317 | 0.0420 | 56% |
| Rb–F | 2.795 | 1 | 0.0066 | 0.0089 | 0.0144 | 0.0205 | 0.0300 | 0.0397 | 52% |
| Rb–F | 2.795 | 1 | 0.0066 | 0.0091 | 0.0148 | 0.0211 | 0.0310 | 0.0410 | 65% |
| Rb–F | 2.803 | 1 | 0.0073 | 0.0115 | 0.0197 | 0.0285 | 0.0420 | 0.0557 | 49% |
| Rb–F | 2.811 | 1 | 0.0070 | 0.0101 | 0.0168 | 0.0242 | 0.0356 | 0.0472 | 58% |
| Rb–F | 2.847 | 1 | 0.0067 | 0.0126 | 0.0221 | 0.0321 | 0.0475 | 0.0630 | 38% |
| Rb–F | 2.876 | 1 | 0.0073 | 0.0111 | 0.0189 | 0.0273 | 0.0402 | 0.0532 | 45% |
| Rb–F | 2.883 | 1 | 0.0084 | 0.0132 | 0.0228 | 0.0332 | 0.0490 | 0.0650 | 43% |
| Rb–F | 2.886 | 1 | 0.0059 | 0.0099 | 0.0168 | 0.0242 | 0.0356 | 0.0472 | 35% |
| Rb–F | 2.897 | 1 | 0.0078 | 0.0121 | 0.0206 | 0.0299 | 0.0441 | 0.0585 | 52% |
| Rb–F | 2.900 | 1 | 0.0072 | 0.0116 | 0.0199 | 0.0288 | 0.0425 | 0.0563 | 41% |
| Rb–F | 2.908 | 1 | 0.0084 | 0.0145 | 0.0257 | 0.0374 | 0.0555 | 0.0736 | 43% |
| Rb–F | 2.916 | 1 | 0.0081 | 0.0132 | 0.0228 | 0.0332 | 0.0491 | 0.0652 | 37% |
| Rb–F | 2.923 | 1 | 0.0085 | 0.0137 | 0.0238 | 0.0346 | 0.0512 | 0.0679 | 42% |
| Rb–F | 2.968 | 1 | 0.0088 | 0.0142 | 0.0247 | 0.0361 | 0.0534 | 0.0708 | 39% |
| Rb–F | 2.978 | 1 | 0.0101 | 0.0195 | 0.0355 | 0.0521 | 0.0775 | 0.1030 | 24% |
| Rb–F | 3.004 | 1 | 0.0099 | 0.0177 | 0.0319 | 0.0468 | 0.0695 | 0.0923 | 26% |
| Rb–F | 3.013 | 1 | 0.0110 | 0.0234 | 0.0432 | 0.0638 | 0.0950 | 0.1263 | 18% |
| Rb–F | 3.045 | 1 | 0.0096 | 0.0203 | 0.0372 | 0.0547 | 0.0813 | 0.1081 | 11% |
| Rb–F | 3.047 | 1 | 0.0100 | 0.0178 | 0.0320 | 0.0470 | 0.0698 | 0.0927 | 29% |
| Rb–F | 3.053 | 1 | 0.0099 | 0.0256 | 0.0482 | 0.0713 | 0.1063 | 0.1414 | 14% |
| Rb–F | 3.067 | 1 | 0.0122 | 0.0276 | 0.0517 | 0.0765 | 0.1140 | 0.1517 | 21% |
| Rb–F | 3.097 | 1 | 0.0101 | 0.0248 | 0.0465 | 0.0687 | 0.1024 | 0.1362 | −3% |
| Rb–F | 3.116 | 1 | 0.0111 | 0.0297 | 0.0562 | 0.0832 | 0.1241 | 0.1652 | −5% |
| Rb–F | 3.220 | 1 | 0.0184 | 0.0551 | 0.1067 | 0.1589 | 0.2377 | 0.3166 | −28% |
| Rb–F | 3.264 | 1 | 0.0098 | 0.0190 | 0.0345 | 0.0507 | 0.0753 | 0.1001 | 4% |
| Rb–F | 3.328 | 1 | 0.0132 | 0.0329 | 0.0622 | 0.0922 | 0.1376 | 0.1831 | −13% |
| Rb–F | 3.367 | 1 | 0.0171 | 0.0452 | 0.0867 | 0.1290 | 0.1927 | 0.2566 | −10% |
| Rb–F | 3.459 | 1 | 0.0105 | 0.0263 | 0.0492 | 0.0728 | 0.1085 | 0.1443 | −16% |
| Au–F | 2.402 | 1 | 0.0058 | 0.0107 | 0.0184 | 0.0267 | 0.0395 | 0.0523 | 36% |
| Hg–F | 2.141 | 1 | 0.0026 | 0.0028 | 0.0033 | 0.0041 | 0.0055 | 0.0070 | 87% |
| Hg–F | 2.188 | 1 | 0.0032 | 0.0038 | 0.0050 | 0.0067 | 0.0094 | 0.0122 | 78% |
| Hg–F | 2.197 | 1 | 0.0029 | 0.0031 | 0.0039 | 0.0049 | 0.0068 | 0.0088 | 86% |
| Hg–F | 2.206 | 1 | 0.0032 | 0.0035 | 0.0044 | 0.0058 | 0.0081 | 0.0104 | 83% |
| Hg–F | 2.217 | 1 | 0.0033 | 0.0036 | 0.0047 | 0.0063 | 0.0088 | 0.0114 | 82% |
| Hg–F | 2.229 | 1 | 0.0034 | 0.0040 | 0.0055 | 0.0073 | 0.0104 | 0.0136 | 80% |
| Hg–F | 2.236 | 1 | 0.0033 | 0.0036 | 0.0048 | 0.0063 | 0.0088 | 0.0114 | 82% |
| Hg–F | 2.246 | 1 | 0.0034 | 0.0037 | 0.0049 | 0.0065 | 0.0091 | 0.0118 | 79% |
| Hg–F | 2.266 | 1 | 0.0036 | 0.0042 | 0.0059 | 0.0080 | 0.0113 | 0.0148 | 77% |
| Hg–F | 2.268 | 1 | 0.0037 | 0.0042 | 0.0058 | 0.0078 | 0.0111 | 0.0145 | 75% |
| Hg–F | 2.285 | 1 | 0.0040 | 0.0045 | 0.0062 | 0.0083 | 0.0119 | 0.0156 | 77% |
| Hg–F | 2.285 | 1 | 0.0043 | 0.0054 | 0.0081 | 0.0113 | 0.0163 | 0.0215 | 69% |
| Hg–F | 2.287 | 1 | 0.0037 | 0.0044 | 0.0061 | 0.0083 | 0.0119 | 0.0155 | 77% |
| Hg–F | 2.311 | 1 | 0.0039 | 0.0047 | 0.0067 | 0.0092 | 0.0131 | 0.0172 | 78% |
| Hg–F | 2.329 | 1 | 0.0045 | 0.0062 | 0.0095 | 0.0134 | 0.0194 | 0.0256 | 75% |
| Hg–F | 2.347 | 1 | 0.0043 | 0.0052 | 0.0077 | 0.0107 | 0.0154 | 0.0202 | 77% |
| Hg–F | 2.369 | 1 | 0.0050 | 0.0064 | 0.0099 | 0.0139 | 0.0202 | 0.0266 | 64% |
| Hg–F | 2.370 | 1 | 0.0046 | 0.0063 | 0.0098 | 0.0138 | 0.0201 | 0.0265 | 71% |
| Hg–F | 2.401 | 1 | 0.0044 | 0.0067 | 0.0109 | 0.0155 | 0.0226 | 0.0298 | 70% |
| Hg–F | 2.443 | 1 | 0.0053 | 0.0078 | 0.0127 | 0.0181 | 0.0266 | 0.0352 | 53% |
| Hg–F | 2.479 | 1 | 0.0081 | 0.0171 | 0.0312 | 0.0458 | 0.0681 | 0.0905 | 22% |
| Tl–F | 2.106 | 1 | 0.0023 | 0.0023 | 0.0026 | 0.0032 | 0.0042 | 0.0053 | 93% |
| Tl–F | 2.110 | 1 | 0.0024 | 0.0024 | 0.0027 | 0.0033 | 0.0044 | 0.0055 | 89% |
| Tl–F | 2.126 | 1 | 0.0025 | 0.0025 | 0.0029 | 0.0035 | 0.0047 | 0.0060 | 89% |
| Tl–F | 2.126 | 1 | 0.0025 | 0.0026 | 0.0031 | 0.0038 | 0.0051 | 0.0066 | 91% |
| Tl–F | 2.134 | 1 | 0.0025 | 0.0026 | 0.0031 | 0.0038 | 0.0051 | 0.0065 | 92% |
| Tl–F | 2.152 | 1 | 0.0027 | 0.0028 | 0.0033 | 0.0041 | 0.0056 | 0.0071 | 91% |
| Tl–F | 2.158 | 1 | 0.0027 | 0.0028 | 0.0033 | 0.0041 | 0.0056 | 0.0072 | 92% |
| Tl–F | 2.158 | 1 | 0.0027 | 0.0029 | 0.0036 | 0.0045 | 0.0062 | 0.0079 | 88% |
| Tl–F | 2.159 | 1 | 0.0027 | 0.0028 | 0.0033 | 0.0042 | 0.0056 | 0.0072 | 89% |
| Tl–F | 2.160 | 1 | 0.0027 | 0.0028 | 0.0033 | 0.0041 | 0.0055 | 0.0071 | 89% |
| Tl–F | 2.162 | 1 | 0.0027 | 0.0028 | 0.0032 | 0.0040 | 0.0054 | 0.0070 | 86% |
| Tl–F | 2.172 | 1 | 0.0028 | 0.0029 | 0.0035 | 0.0044 | 0.0060 | 0.0076 | 92% |
| Tl–F | 2.182 | 1 | 0.0030 | 0.0032 | 0.0040 | 0.0051 | 0.0071 | 0.0091 | 87% |
| Tl–F | 2.188 | 1 | 0.0029 | 0.0031 | 0.0040 | 0.0051 | 0.0071 | 0.0092 | 83% |
| Tl–F | 2.189 | 1 | 0.0031 | 0.0034 | 0.0043 | 0.0056 | 0.0078 | 0.0101 | 88% |
| Tl–F | 2.215 | 1 | 0.0032 | 0.0037 | 0.0050 | 0.0066 | 0.0094 | 0.0122 | 83% |
| Tl–F | 2.224 | 1 | 0.0031 | 0.0033 | 0.0041 | 0.0053 | 0.0074 | 0.0095 | 82% |
| Tl–F | 2.264 | 1 | 0.0039 | 0.0049 | 0.0072 | 0.0099 | 0.0142 | 0.0186 | 76% |
| Tl–F | 2.300 | 1 | 0.0042 | 0.0049 | 0.0071 | 0.0097 | 0.0139 | 0.0183 | 76% |
| Tl–F | 2.304 | 1 | 0.0042 | 0.0051 | 0.0074 | 0.0102 | 0.0147 | 0.0193 | 75% |
| Tl–F | 2.307 | 1 | 0.0039 | 0.0047 | 0.0068 | 0.0093 | 0.0134 | 0.0175 | 78% |
| Tl–F | 2.405 | 1 | 0.0053 | 0.0073 | 0.0115 | 0.0164 | 0.0240 | 0.0316 | 58% |
| Tl–F | 2.411 | 1 | 0.0050 | 0.0072 | 0.0114 | 0.0162 | 0.0237 | 0.0314 | 70% |
| Tl–F | 2.440 | 1 | 0.0052 | 0.0073 | 0.0118 | 0.0168 | 0.0245 | 0.0324 | 55% |
| Tl–F | 2.442 | 1 | 0.0057 | 0.0082 | 0.0133 | 0.0191 | 0.0280 | 0.0370 | 66% |
| Au–Au | 2.660 | 1 | 0.0012 | 0.0017 | 0.0029 | 0.0042 | 0.0062 | 0.0082 | 82% |
| Au–Au | 2.665 | 1 | 0.0012 | 0.0018 | 0.0030 | 0.0044 | 0.0065 | 0.0086 | 81% |
| Au–Au | 2.678 | 1 | 0.0012 | 0.0019 | 0.0033 | 0.0048 | 0.0070 | 0.0093 | 77% |
| Au–Au | 2.690 | 1 | 0.0013 | 0.0021 | 0.0036 | 0.0052 | 0.0078 | 0.0103 | 82% |
| Au–Au | 2.696 | 1 | 0.0014 | 0.0022 | 0.0038 | 0.0055 | 0.0082 | 0.0109 | 78% |
| Au–Au | 2.706 | 1 | 0.0013 | 0.0020 | 0.0034 | 0.0050 | 0.0073 | 0.0097 | 81% |
| Au–Au | 2.773 | 1 | 0.0017 | 0.0032 | 0.0058 | 0.0085 | 0.0126 | 0.0167 | 72% |
| Au–Au | 2.774 | 1 | 0.0016 | 0.0029 | 0.0053 | 0.0077 | 0.0115 | 0.0153 | 70% |
| Au–Au | 2.783 | 1 | 0.0017 | 0.0032 | 0.0058 | 0.0085 | 0.0126 | 0.0168 | 78% |
| Au–Au | 2.809 | 1 | 0.0017 | 0.0033 | 0.0059 | 0.0087 | 0.0130 | 0.0173 | 65% |
| Au–Au | 2.822 | 1 | 0.0017 | 0.0033 | 0.0060 | 0.0089 | 0.0132 | 0.0175 | 67% |
| Au–Au | 2.852 | 1 | 0.0020 | 0.0039 | 0.0072 | 0.0106 | 0.0157 | 0.0209 | 74% |
| Au–Au | 2.861 | 1 | 0.0019 | 0.0039 | 0.0072 | 0.0106 | 0.0158 | 0.0210 | 74% |
| Au–Au | 2.865 | 1 | 0.0020 | 0.0043 | 0.0081 | 0.0120 | 0.0179 | 0.0238 | 64% |
| Au–Au | 3.043 | 1 | 0.0028 | 0.0076 | 0.0147 | 0.0219 | 0.0327 | 0.0435 | 37% |
| Hg–Au | 2.680 | 1 | 0.0012 | 0.0018 | 0.0031 | 0.0045 | 0.0066 | 0.0088 | 80% |
| Hg–Au | 2.690 | 1 | 0.0014 | 0.0021 | 0.0037 | 0.0054 | 0.0080 | 0.0106 | 77% |
| Hg–Au | 2.709 | 1 | 0.0014 | 0.0023 | 0.0040 | 0.0058 | 0.0087 | 0.0115 | 77% |
| Hg–Au | 2.712 | 1 | 0.0015 | 0.0026 | 0.0047 | 0.0068 | 0.0101 | 0.0135 | 85% |
| Hg–Au | 2.721 | 1 | 0.0015 | 0.0026 | 0.0047 | 0.0069 | 0.0102 | 0.0136 | 73% |
| Hg–Au | 2.750 | 1 | 0.0016 | 0.0027 | 0.0049 | 0.0072 | 0.0106 | 0.0141 | 69% |
| Hg–Au | 2.775 | 1 | 0.0016 | 0.0030 | 0.0055 | 0.0081 | 0.0120 | 0.0159 | 74% |
| Hg–Au | 2.786 | 1 | 0.0017 | 0.0032 | 0.0057 | 0.0084 | 0.0125 | 0.0167 | 71% |
| Hg–Au | 2.809 | 1 | 0.0017 | 0.0033 | 0.0061 | 0.0089 | 0.0133 | 0.0177 | 63% |
| Hg–Au | 2.819 | 1 | 0.0018 | 0.0035 | 0.0063 | 0.0093 | 0.0139 | 0.0185 | 71% |
| Hg–Au | 2.833 | 1 | 0.0019 | 0.0039 | 0.0072 | 0.0107 | 0.0159 | 0.0212 | 64% |
| Hg–Au | 2.846 | 1 | 0.0023 | 0.0056 | 0.0106 | 0.0157 | 0.0234 | 0.0312 | 68% |
| Hg–Au | 2.848 | 1 | 0.0019 | 0.0042 | 0.0077 | 0.0115 | 0.0171 | 0.0227 | 58% |
| Hg–Au | 2.854 | 1 | 0.0022 | 0.0050 | 0.0095 | 0.0140 | 0.0210 | 0.0279 | 53% |
| Hg–Au | 2.869 | 1 | 0.0022 | 0.0052 | 0.0098 | 0.0145 | 0.0216 | 0.0288 | 56% |
| Hg–Au | 2.911 | 1 | 0.0023 | 0.0054 | 0.0102 | 0.0152 | 0.0226 | 0.0301 | 48% |
| Hg–Au | 2.916 | 1 | 0.0024 | 0.0058 | 0.0110 | 0.0164 | 0.0244 | 0.0325 | 55% |
| Hg–Au | 2.917 | 1 | 0.0025 | 0.0062 | 0.0117 | 0.0174 | 0.0260 | 0.0346 | 53% |
| Tl–Au | 2.598 | 1 | 0.0010 | 0.0013 | 0.0021 | 0.0031 | 0.0045 | 0.0059 | 86% |
| Tl–Au | 2.701 | 1 | 0.0014 | 0.0023 | 0.0041 | 0.0059 | 0.0088 | 0.0116 | 82% |
| Tl–Au | 2.802 | 1 | 0.0023 | 0.0061 | 0.0116 | 0.0172 | 0.0258 | 0.0343 | 52% |
| Tl–Au | 2.805 | 1 | 0.0019 | 0.0039 | 0.0073 | 0.0108 | 0.0161 | 0.0214 | 64% |
| Tl–Au | 2.932 | 1 | 0.0028 | 0.0075 | 0.0145 | 0.0215 | 0.0322 | 0.0429 | 31% |
| Tl–Au | 2.955 | 1 | 0.0028 | 0.0077 | 0.0148 | 0.0220 | 0.0329 | 0.0438 | 43% |
| Tl–Au | 3.312 | 1 | 0.0034 | 0.0097 | 0.0188 | 0.0280 | 0.0418 | 0.0557 | 46% |
| Hg–Hg | 2.660 | 1 | 0.0013 | 0.0019 | 0.0033 | 0.0048 | 0.0071 | 0.0095 | 87% |

Where a shell is narrow, a measurement sees its thermal σ² and the static variance of its lengths added together. By kind, and split at any gap of over 0.2 Å, these are:

| Pair | Contacts in the primitive cell | Mean length (Å) | Static variance (Å²) | Thermal σ² at 20 K (Å²) | At 300 K | Range of lengths (Å) | Range of σ² at 300 K |
| --- | --- | --- | --- | --- | --- | --- | --- |
| K–F from 2.48 Å | 40 | 2.675 | 0.0185 | 0.0074 | 0.0240 | 2.485 to 3.063 | 0.0102 to 0.0621 |
| K–F from 3.30 Å | 1 | 3.297 | 0.0000 | 0.0105 | 0.0614 | 3.297 to 3.297 | 0.0614 to 0.0614 |
| Rb–F | 45 | 2.905 | 0.0382 | 0.0082 | 0.0394 | 2.638 to 3.459 | 0.0117 to 0.1589 |
| Au–F | 1 | 2.402 | 0.0000 | 0.0058 | 0.0267 | 2.402 to 2.402 | 0.0267 to 0.0267 |
| Hg–F | 21 | 2.290 | 0.0073 | 0.0040 | 0.0110 | 2.141 to 2.479 | 0.0041 to 0.0458 |
| Tl–F | 25 | 2.224 | 0.0108 | 0.0034 | 0.0073 | 2.106 to 2.442 | 0.0032 to 0.0191 |
| Au–Au | 15 | 2.778 | 0.0100 | 0.0016 | 0.0084 | 2.660 to 3.043 | 0.0042 to 0.0219 |
| Hg–Au | 18 | 2.803 | 0.0058 | 0.0018 | 0.0104 | 2.680 to 2.917 | 0.0045 to 0.0174 |
| Tl–Au from 2.60 Å | 6 | 2.799 | 0.0153 | 0.0020 | 0.0134 | 2.598 to 2.955 | 0.0031 to 0.0220 |
| Tl–Au from 3.31 Å | 1 | 3.312 | 0.0000 | 0.0034 | 0.0280 | 3.312 to 3.312 | 0.0280 to 0.0280 |
| Hg–Hg | 1 | 2.660 | 0.0000 | 0.0013 | 0.0048 | 2.660 to 2.660 | 0.0048 to 0.0048 |

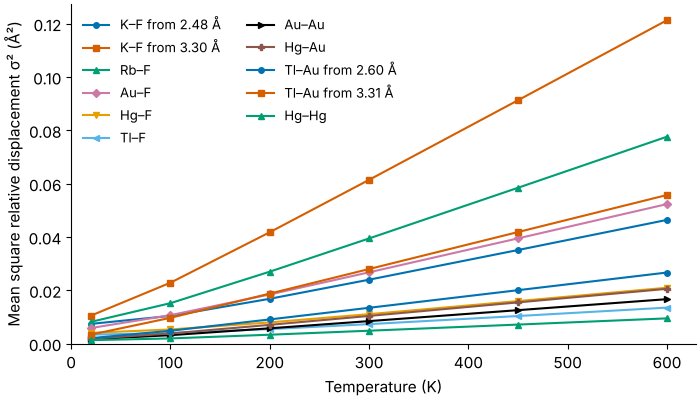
The mean σ² of each kind of near contact in S103. A stiff bond has a small value that rises slowly.

#### Pair distribution

Every pair within 13.5 Å adds a Gaussian of variance σ² at its distance. With ρᵢⱼ(r) the pairs of two elements per Å and per atom, each counted from both of its atoms, ρ the atoms per Å³ and w an element's weight, G(r) = Σ wᵢ·wⱼ·ρᵢⱼ(r)/(⟨w⟩²·r) − 4πr·ρ. Here ρ = 1/18.926. For X-rays w is taken as the atomic number, and for neutrons it is the natural element's scattering length in pymatgen's table. At 300 K, in 1/Å²:

| r (Å) | X-rays | neutrons |
| --- | --- | --- |
| 1.20 | −0.80 | −0.80 |
| 1.30 | −0.86 | −0.86 |
| 1.40 | −0.93 | −0.93 |
| 1.50 | −1.00 | −1.00 |
| 1.60 | −1.06 | −1.06 |
| 1.70 | −1.13 | −1.13 |
| 1.80 | −1.19 | −1.19 |
| 1.90 | −1.26 | −1.26 |
| 2.00 | −1.24 | −1.15 |
| 2.10 | −0.52 | 0.28 |
| 2.20 | −0.15 | 1.24 |
| 2.30 | −0.65 | 0.43 |
| 2.40 | −1.03 | −0.30 |
| 2.50 | −0.88 | −0.39 |
| 2.60 | 2.00 | 0.77 |
| 2.70 | 5.74 | 2.25 |
| 2.80 | 4.93 | 2.05 |
| 2.90 | 2.50 | 1.14 |
| 3.00 | 0.27 | 0.23 |
| 3.10 | −0.80 | −0.32 |
| 3.20 | −1.04 | −0.59 |
| 3.30 | −0.85 | −0.71 |
| 3.40 | −0.42 | −0.67 |
| 3.50 | 0.09 | −0.46 |
| 3.60 | 0.42 | −0.22 |
| 3.70 | 0.56 | −0.08 |
| 3.80 | 0.61 | −0.03 |
| 3.90 | 0.57 | −0.05 |
| 4.00 | 0.43 | −0.11 |
| 4.10 | 0.21 | −0.17 |
| 4.20 | 0.05 | −0.12 |
| 4.30 | 0.09 | 0.01 |
| 4.40 | 0.36 | 0.12 |
| 4.50 | 0.69 | 0.20 |
| 4.60 | 0.86 | 0.25 |
| 4.70 | 0.93 | 0.35 |
| 4.80 | 0.92 | 0.47 |
| 4.90 | 0.79 | 0.52 |
| 5.00 | 0.68 | 0.50 |
| 5.10 | 0.73 | 0.51 |
| 5.20 | 0.71 | 0.45 |
| 5.30 | 0.51 | 0.26 |
| 5.40 | 0.12 | −0.01 |
| 5.50 | −0.27 | −0.23 |
| 5.60 | −0.45 | −0.33 |
| 5.70 | −0.56 | −0.37 |
| 5.80 | −0.75 | −0.43 |
| 5.90 | −0.96 | −0.49 |
| 6.00 | −1.06 | −0.52 |
| 6.10 | −0.99 | −0.49 |
| 6.20 | −0.79 | −0.37 |
| 6.30 | −0.56 | −0.21 |
| 6.40 | −0.38 | −0.09 |
| 6.50 | −0.23 | 0.03 |
| 6.60 | −0.02 | 0.18 |
| 6.70 | 0.33 | 0.40 |
| 6.80 | 0.88 | 0.67 |
| 6.90 | 1.33 | 0.82 |
| 7.00 | 1.24 | 0.71 |
| 7.10 | 0.77 | 0.43 |
| 7.20 | 0.39 | 0.18 |
| 7.30 | 0.21 | 0.03 |
| 7.40 | 0.07 | −0.05 |
| 7.50 | −0.10 | −0.12 |
| 7.60 | −0.17 | −0.16 |
| 7.70 | −0.04 | −0.13 |
| 7.80 | 0.18 | −0.07 |
| 7.90 | 0.29 | −0.01 |
| 8.00 | 0.22 | 0.04 |

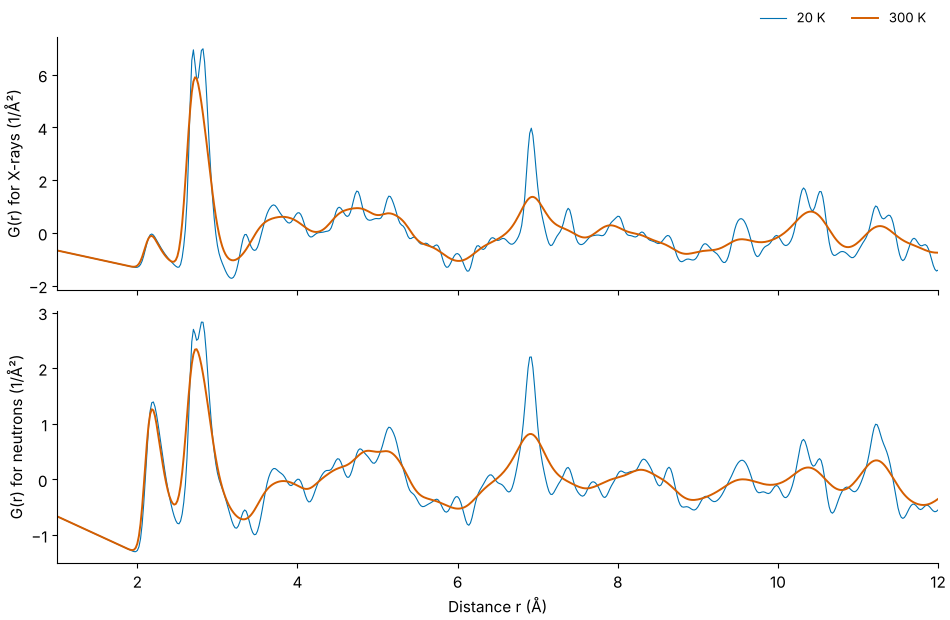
The reduced pair distribution function of S103 at 20 and 300 K, weighted for X-rays and for neutrons. The peaks' widths come from harmonic vibration alone, with no instrument's blur.

#### Kinetic energies and isotopes

An atom's kinetic energy K is half of its share of every mode's energy, and its mean force constant is its mass times its mean square angular frequency. K exceeds the classical 3kT/2 by an amount that, when hot, goes as the force constant over the mass, so among one element's sites the stiffest draws the heavy isotopes most. Modes too soft to count elsewhere are given their classical energy here. For a nominal isotope one unit heavier than the element's mean mass m, whether or not it has one, ln β = (K/kT − 3/2)/(m + 1), to first order in the mass. For the first site below at 300 K that is (43.091/25.852 − 1.5)/(19.00 + 1) = 8.34×10⁻³. Between two phases at equilibrium the difference of their 1000 ln β is the vibrational part of the fractionation, per thousand. In the heaviest elements the nucleus's size matters more.

| Element | Atoms | Nearest neighbour (Å) | K at 20 K (meV) | K at 300 K | K at 600 K | Force constant (N/m) | 1000 ln β at 300 K | At 600 K |
| --- | --- | --- | --- | --- | --- | --- | --- | --- |
| F | 1 | 2.215 | 20.828 | 43.091 | 79.769 | 67 | 8.34 | 2.14 |
| F | 1 | 2.206 | 20.904 | 42.917 | 79.673 | 64 | 8.01 | 2.05 |
| F | 1 | 2.106 | 23.796 | 44.720 | 80.658 | 95 | 11.49 | 3.00 |
| F | 1 | 2.189 | 20.434 | 43.175 | 79.821 | 69 | 8.51 | 2.19 |
| F | 1 | 2.217 | 22.387 | 43.673 | 80.070 | 76 | 9.47 | 2.43 |
| F | 1 | 2.182 | 19.753 | 42.636 | 79.532 | 60 | 7.46 | 1.91 |
| F | 1 | 2.158 | 24.149 | 44.292 | 80.395 | 86 | 10.67 | 2.75 |
| F | 1 | 2.285 | 20.963 | 42.815 | 79.615 | 62 | 7.81 | 1.99 |
| F | 1 | 2.160 | 22.984 | 43.877 | 80.182 | 80 | 9.86 | 2.54 |
| F | 1 | 2.304 | 18.063 | 41.831 | 79.106 | 47 | 5.90 | 1.50 |
| F | 1 | 2.329 | 18.785 | 42.028 | 79.208 | 50 | 6.29 | 1.60 |
| F | 1 | 2.110 | 22.392 | 44.133 | 80.343 | 85 | 10.36 | 2.70 |
| F | 1 | 2.236 | 18.215 | 42.191 | 79.302 | 53 | 6.60 | 1.69 |
| F | 1 | 2.287 | 23.310 | 43.707 | 80.078 | 77 | 9.53 | 2.44 |
| F | 1 | 2.126 | 21.036 | 43.575 | 80.045 | 76 | 9.28 | 2.41 |
| F | 1 | 2.158 | 22.555 | 43.889 | 80.200 | 81 | 9.89 | 2.56 |
| F | 1 | 2.268 | 20.146 | 42.543 | 79.475 | 58 | 7.28 | 1.86 |
| F | 1 | 2.141 | 23.188 | 44.109 | 80.309 | 84 | 10.31 | 2.66 |
| F | 1 | 2.285 | 17.868 | 41.806 | 79.095 | 47 | 5.86 | 1.49 |
| F | 1 | 2.264 | 19.325 | 42.349 | 79.376 | 55 | 6.91 | 1.76 |
| F | 1 | 2.162 | 20.512 | 43.165 | 79.821 | 69 | 8.49 | 2.19 |
| F | 1 | 2.172 | 21.582 | 43.406 | 79.940 | 73 | 8.95 | 2.31 |
| F | 1 | 2.229 | 16.699 | 41.760 | 79.080 | 46 | 5.77 | 1.47 |
| F | 1 | 2.224 | 19.183 | 42.499 | 79.465 | 58 | 7.20 | 1.85 |
| F | 1 | 2.188 | 22.692 | 43.448 | 79.945 | 73 | 9.03 | 2.31 |
| F | 1 | 2.188 | 21.764 | 43.515 | 80.000 | 74 | 9.16 | 2.36 |
| F | 1 | 2.266 | 21.520 | 43.119 | 79.775 | 67 | 8.40 | 2.15 |
| F | 1 | 2.159 | 23.596 | 44.158 | 80.333 | 85 | 10.41 | 2.69 |
| F | 1 | 2.134 | 21.772 | 43.785 | 80.151 | 79 | 9.68 | 2.51 |
| F | 1 | 2.126 | 22.095 | 43.952 | 80.238 | 82 | 10.01 | 2.59 |
| F | 1 | 2.152 | 22.477 | 43.814 | 80.156 | 79 | 9.74 | 2.51 |
| F | 1 | 2.197 | 21.124 | 43.188 | 79.820 | 69 | 8.53 | 2.19 |
| K | 1 | 2.553 | 13.344 | 40.483 | 78.417 | 54 | 1.64 | 0.42 |
| K | 1 | 2.485 | 14.232 | 40.872 | 78.618 | 66 | 2.02 | 0.51 |
| K | 1 | 2.530 | 13.013 | 40.520 | 78.437 | 55 | 1.68 | 0.43 |
| K | 1 | 2.611 | 11.360 | 40.010 | 78.177 | 39 | 1.19 | 0.30 |
| K | 1 | 2.554 | 13.725 | 40.522 | 78.436 | 55 | 1.68 | 0.42 |
| K | 1 | 2.521 | 13.252 | 40.471 | 78.411 | 53 | 1.63 | 0.41 |
| Rb | 1 | 2.639 | 7.352 | 39.335 | 77.836 | 38 | 0.25 | 0.06 |
| Rb | 1 | 2.739 | 7.280 | 39.312 | 77.824 | 36 | 0.24 | 0.06 |
| Rb | 1 | 2.720 | 8.576 | 39.520 | 77.929 | 51 | 0.33 | 0.08 |
| Rb | 1 | 2.644 | 7.539 | 39.369 | 77.853 | 40 | 0.26 | 0.07 |
| Rb | 1 | 2.759 | 7.798 | 39.371 | 77.854 | 40 | 0.27 | 0.07 |
| Rb | 1 | 2.638 | 8.603 | 39.547 | 77.943 | 53 | 0.34 | 0.09 |
| Au | 1 | 2.402 | 7.724 | 39.427 | 77.883 | 102 | 0.13 | 0.03 |
| Au | 1 | 2.598 | 9.282 | 39.731 | 78.036 | 150 | 0.19 | 0.05 |
| Au | 1 | 2.665 | 9.528 | 39.738 | 78.039 | 151 | 0.19 | 0.05 |
| Au | 1 | 2.690 | 9.522 | 39.710 | 78.025 | 147 | 0.18 | 0.05 |
| Au | 1 | 2.665 | 8.504 | 39.559 | 77.949 | 123 | 0.15 | 0.04 |
| Au | 1 | 2.660 | 8.886 | 39.602 | 77.970 | 130 | 0.16 | 0.04 |
| Au | 1 | 2.660 | 8.792 | 39.567 | 77.953 | 124 | 0.15 | 0.04 |
| Hg | 1 | 2.188 | 7.782 | 39.567 | 77.956 | 128 | 0.15 | 0.04 |
| Hg | 1 | 2.229 | 7.861 | 39.568 | 77.957 | 128 | 0.15 | 0.04 |
| Hg | 1 | 2.141 | 8.243 | 39.680 | 78.015 | 147 | 0.17 | 0.04 |
| Hg | 1 | 2.217 | 8.432 | 39.698 | 78.023 | 149 | 0.18 | 0.04 |
| Hg | 1 | 2.206 | 7.911 | 39.568 | 77.956 | 128 | 0.15 | 0.04 |
| Hg | 1 | 2.268 | 7.866 | 39.520 | 77.931 | 120 | 0.14 | 0.04 |
| Hg | 1 | 2.197 | 8.691 | 39.778 | 78.065 | 163 | 0.19 | 0.05 |
| Tl | 1 | 2.411 | 6.365 | 39.252 | 77.795 | 78 | 0.09 | 0.02 |
| Tl | 1 | 2.110 | 11.086 | 40.696 | 78.547 | 325 | 0.36 | 0.09 |
| Tl | 1 | 2.106 | 11.208 | 40.699 | 78.549 | 325 | 0.36 | 0.09 |
| Tl | 1 | 2.160 | 8.493 | 39.741 | 78.046 | 160 | 0.18 | 0.05 |
| Tl | 1 | 2.182 | 7.818 | 39.633 | 77.991 | 142 | 0.16 | 0.04 |
| Tl | 1 | 2.126 | 9.243 | 40.041 | 78.203 | 212 | 0.24 | 0.06 |

### Limits

As a test, six supercells were drawn from the harmonic phonons' own distribution of displacements, with zero-point motion. This is the rms force that the harmonic constants miss in them, as a share of the whole, at the first of 100, 300 and 600 K where it passes 40%. The test's supercell is smaller than the phonons', and has harmonic constants of its own. A large share need not shift an element's mean frequency much.

| T (K) | All atoms of S103 | F | K | Rb | Au | Hg | Tl |
| --- | --- | --- | --- | --- | --- | --- | --- |
| 300 | 50% | 52% | 52% | 52% | 35% | 56% | 48% |

The motion is harmonic, so the peaks are symmetric. These values have no error bar of their own. In S103 50% of the rms force at 300 K isn't harmonic, so its values at that temperature and above are rough. No separate long-range electric term is added to the phonons, so the splitting of longitudinal from transverse optical modes is missing at Γ and rough near it. The Rb–F shell has no clear end, as the next distance after 3.459 Å is 3.637 Å. Neutrons are strongly absorbed by natural Hg, and that absorption is left out.

## Optical properties of K6Rb6Tl6Hg7Au7F32 in polymorph S103

It is one ordered structure, in space group P1.

#### Set-up

The cell has 64 atoms, and these vectors in Å, which fix the axes x, y and z and all fractional coordinates: a₁ = (6.9241, 0.0001, -0.0007); a₂ = (-0.5098, 11.2239, -0.0093); a₃ = (-3.4188, -5.1010, 15.7193). The ground state is that of r²SCAN+rVV10 in VASP, at 600 eV on a 5×3×2 mesh, with 695 valence electrons.

```
       N       E                     dE             d eps       ncg     rms          rms(c)
DAV:   1    -0.136398731959E+04   -0.13640E+04   -0.23842E+01 22864   0.393E+01    0.854E+00
DAV:   2    -0.136277709587E+04    0.12102E+01   -0.91652E+00 22744   0.231E+01    0.163E+01
DAV:   3    -0.136284124182E+04   -0.64146E-01   -0.14563E+00 24344   0.564E+00    0.151E+01
DAV:   4    -0.136279064976E+04    0.50592E-01   -0.90427E-02 24800   0.161E+00    0.134E+01
DAV:   5    -0.136250961852E+04    0.28103E+00   -0.28634E-01 24984   0.523E+00    0.341E+00
DAV:   6    -0.136247629747E+04    0.33321E-01   -0.40310E-01 24936   0.313E+00    0.599E+00
DAV:   7    -0.136247887256E+04   -0.25751E-02   -0.76519E-02 23512   0.129E+00    0.569E+00
DAV:   8    -0.136247625545E+04    0.26171E-02   -0.12167E-02 25864   0.460E-01    0.482E+00
DAV:   9    -0.136247219391E+04    0.40615E-02   -0.17483E-02 23408   0.805E-01    0.192E+00
DAV:  10    -0.136246476167E+04    0.74322E-02   -0.14839E-02 25208   0.836E-01    0.511E+00
DAV:  11    -0.136245654430E+04    0.82174E-02   -0.12112E-02 24216   0.809E-01    0.157E+00
DAV:  12    -0.136245343781E+04    0.31065E-02   -0.29515E-02 24336   0.117E+00    0.344E+00
DAV:  13    -0.136245207261E+04    0.13652E-02   -0.17299E-02 23816   0.906E-01    0.109E+00
DAV:  14    -0.136245236621E+04   -0.29359E-03   -0.43451E-03 24240   0.235E-01    0.206E+00
DAV:  15    -0.136245135324E+04    0.10130E-02   -0.75928E-04 23600   0.282E-01    0.171E+00
DAV:  16    -0.136245107945E+04    0.27379E-03   -0.11777E-03 23224   0.175E-01    0.128E+00
DAV:  17    -0.136245104793E+04    0.31518E-04   -0.22903E-04 18584   0.780E-02    0.102E+00
DAV:  18    -0.136245089655E+04    0.15138E-03   -0.10787E-03 23064   0.265E-01    0.469E-01
DAV:  19    -0.136245092665E+04   -0.30106E-04   -0.43010E-04 19552   0.781E-02    0.527E-01
DAV:  20    -0.136245093742E+04   -0.10768E-04   -0.42110E-05  9616   0.391E-02
   1 F= -.13624509E+04 E0= -.13624404E+04  d E =-.210304E-01
```

Its density was then held while many empty bands were found on other meshes. ε₂ is the sum of the squared dipoles of all the vertical transitions at each energy, broadened by Gaussians of 0.2 eV, and ε₁ follows from it by the Kramers–Kronig relation. This treats electrons and holes as independent, so it has no excitons, no local fields and no transitions that need a phonon. These are the optical run's main settings.

```
ENCUT = 600
NBANDS = 686
ISMEAR = 0
SIGMA = 0.2
METAGGA = R2SCAN
LUSE_VDW = True
BPARAM = 11.95
CPARAM = 0.0093
ICHARG = 11
LOPTICS = True
OMEGAMAX = 120
NEDOS = 12001
CSHIFT = 0.01
```

#### Convergence

Bands cross the Fermi level, so there is no gap, and the free electrons screen light with a plasma energy ωp, which their velocities at the Fermi level set. The run has no spin. Magnetic order or a larger cell, which it doesn't allow, could open a gap. A run is complete up to its top band's lowest level, measured from the Fermi level, and VASP rounds the number of bands up to suit its processors.

On the 2×2×2 mesh VASP gives this tensor of ωp², in eV²:

```
 plasma frequency squared (from intraband transitions)
       0.000      -0.000      -0.000
      -0.000       0.000       0.000
      -0.000       0.000       0.000
```

On the 3×2×2 mesh VASP gives this tensor of ωp², in eV²:

```
 plasma frequency squared (from intraband transitions)
       0.267       0.026      -0.000
       0.026       0.032      -0.000
      -0.000      -0.000       0.000
```

On the 4×2×2 mesh VASP gives this tensor of ωp², in eV²:

```
 plasma frequency squared (from intraband transitions)
       0.936       0.036      -0.000
       0.036       0.020      -0.000
      -0.000      -0.000       0.001
```

| Mesh | Distinct points | Bands | Complete to (eV) | ωp² along x (eV²) | Along y | Along z |
| --- | --- | --- | --- | --- | --- | --- |
| 2×2×2 | 8 | 688 | 24.19 | 0.00 | 0.00 | 0.00 |
| 3×2×2 | 8 | 688 | 24.13 | 0.27 | 0.03 | 0.00 |
| 4×2×2 | 12 | 688 | 24.06 | 0.94 | 0.02 | 0.00 |

A metal's sums are rough, so the meshes are averaged. Symmetry cancels the velocity at every point of the 2×2×2 mesh, so its ωp² is left out of the mean, and it takes the others'. The free electrons add −ωp² / (ω (ω + iγ)) to the tensor, with an assumed damping γ of 0.1 eV. VASP's mean ωp² is 0.209 eV², whose root is 0.46 eV. That is rough, and its filling is smeared by 0.2 eV. The calculation of the carriers, which interpolates the bands to a far denser mesh, gave principal plasma energies of 0.018, 0.118 and 0.991 eV. Those are used from here on, along their own axes: 0.018 eV along (0.00, 0.01, 1.00), 0.118 eV along (0.00, 1.00, -0.01) and 0.991 eV along (1.00, 0.00, 0.00).

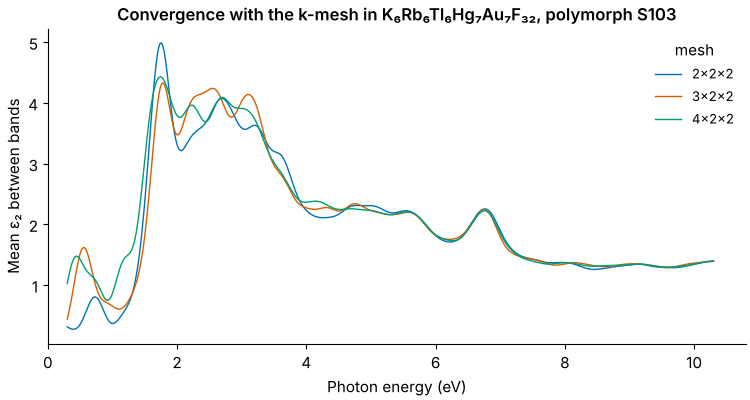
The mean ε₂ of transitions between bands on each k-mesh, as calculated, with no shift and no further smoothing.

#### The spectrum

 These are rows of VASP's imaginary part, every 0.1 eV and then every 0.5, on the 4×2×2 mesh, which has only the transitions between bands.

```
  frequency dependent IMAGINARY DIELECTRIC FUNCTION (independent particle, no local field effects) density-density
     E(ev)      X         Y         Z
    0.100000    0.367275    0.112410    0.048342
    0.200000    1.106122    0.241434    0.168133
    0.300000    2.288395    0.417664    0.373121
    0.400000    3.185548    0.569808    0.542336
    0.500000    3.103875    0.601750    0.566249
    0.600000    2.589797    0.585623    0.536462
    0.700000    2.286863    0.574791    0.525398
    0.800000    1.954898    0.469947    0.436428
    0.900000    1.720531    0.283061    0.267592
    1.000000    2.272033    0.157986    0.155622
    1.100000    3.365218    0.149339    0.162636
    1.200000    3.879736    0.236223    0.259862
    1.300000    3.857052    0.452096    0.437406
    1.400000    4.706447    0.844123    0.719518
    1.500000    6.824050    1.313250    1.056172
    1.600000    8.925992    1.685482    1.286992
    1.700000    9.842769    1.987658    1.354387
    1.800000    9.372431    2.353923    1.380569
    1.900000    8.015003    2.714147    1.462986
    2.000000    6.621865    3.045047    1.701879
    2.100000    5.613676    3.581252    2.232104
    2.200000    4.723164    4.220685    2.922912
    2.300000    3.782685    4.501126    3.393631
    2.400000    3.142284    4.467704    3.529859
    2.500000    3.030177    4.618296    3.590674
    2.600000    3.171542    5.040885    3.718575
    2.700000    3.159080    5.361784    3.758152
    2.800000    2.952183    5.445325    3.623258
    2.900000    2.803742    5.440687    3.517427
    3.000000    2.747372    5.339121    3.642766
    3.100000    2.620132    5.077983    3.914504
    3.200000    2.454615    4.685258    4.064038
    3.300000    2.371854    4.162489    3.944078
    3.400000    2.359494    3.597857    3.698641
    3.500000    2.362776    3.179638    3.506068
    3.600000    2.328961    2.927371    3.346770
    3.700000    2.217110    2.709440    3.154532
    3.800000    2.061564    2.496773    2.968229
    3.900000    1.939437    2.361497    2.871398
    4.000000    1.882650    2.345720    2.863560
    4.100000    1.849735    2.417272    2.872132
    4.200000    1.804575    2.476968    2.843934
    4.300000    1.777002    2.446030    2.768687
    4.400000    1.797840    2.352237    2.674962
    4.500000    1.848644    2.287704    2.605042
    4.600000    1.888055    2.288410    2.576695
    4.700000    1.884465    2.303113    2.583853
    4.800000    1.848129    2.282843    2.612400
    4.900000    1.821142    2.249372    2.644222
    5.000000    1.813119    2.245192    2.632180
    5.100000    1.800529    2.276180    2.536889
    5.200000    1.786944    2.325345    2.402508
    5.300000    1.807452    2.360844    2.308231
    5.400000    1.888556    2.344636    2.293050
    5.500000    2.006430    2.274538    2.321565
    5.600000    2.093594    2.196051    2.315725
    5.700000    2.092022    2.133379    2.239763
    5.800000    1.989306    2.052440    2.119590
    5.900000    1.842495    1.932439    2.008531
    6.000000    1.737794    1.809690    1.936204
    6.100000    1.697860    1.723844    1.889887
    6.200000    1.685289    1.680718    1.851396
    6.300000    1.683027    1.687388    1.831825
    6.400000    1.722317    1.767683    1.866924
    6.500000    1.841128    1.909090    1.979196
    6.600000    2.042962    2.029065    2.146076
    6.700000    2.260485    2.052037    2.289136
    6.800000    2.346231    1.986845    2.294759
    6.900000    2.210997    1.881236    2.110592
    7.000000    1.955342    1.767208    1.831991
    7.100000    1.731442    1.663928    1.613053
    7.200000    1.573598    1.573484    1.507332
    7.300000    1.460220    1.495606    1.465822
    7.400000    1.389606    1.444009    1.439478
    7.500000    1.348675    1.419134    1.414549
    7.600000    1.315041    1.404874    1.384962
    7.700000    1.294954    1.398023    1.354372
    7.800000    1.305895    1.401749    1.339266
    7.900000    1.334918    1.409163    1.341155
    8.000000    1.351146    1.410404    1.348032
    8.100000    1.346563    1.394422    1.350353
    8.200000    1.335445    1.356930    1.341953
    8.300000    1.327505    1.312390    1.330769
    8.400000    1.324057    1.278157    1.335146
    8.500000    1.323450    1.261220    1.355458
    8.600000    1.320770    1.266479    1.370600
    8.700000    1.314871    1.290253    1.366240
    8.800000    1.311346    1.312795    1.351098
    8.900000    1.316537    1.323334    1.340785
    9.000000    1.331583    1.335021    1.337829
    9.100000    1.346830    1.353616    1.334810
    9.200000    1.349710    1.359457    1.325057
    9.300000    1.341213    1.340629    1.308173
    9.400000    1.333062    1.312075    1.291523
    9.500000    1.330368    1.291544    1.282062
    9.600000    1.331830    1.282793    1.278784
    9.700000    1.339108    1.284595    1.278325
    9.800000    1.351264    1.297795    1.283073
    9.900000    1.361303    1.317765    1.300640
   10.000000    1.368595    1.335456    1.333818
   10.100000    1.380812    1.349957    1.373201
   10.200000    1.399313    1.365232    1.401408
   10.300000    1.415695    1.377812    1.409621
   10.500000    1.414632    1.373189    1.403439
   11.000000    1.343799    1.337683    1.321949
   11.500000    1.233060    1.268778    1.244842
   12.000000    1.230798    1.226408    1.232370
   12.500000    1.168774    1.190171    1.160191
   13.000000    1.128499    1.191477    1.206858
   13.500000    1.159095    1.143031    1.161845
   14.000000    1.203680    1.148715    1.175515
   14.500000    1.152783    1.151461    1.147769
   15.000000    1.157444    1.177002    1.163915
   15.500000    1.117795    1.106580    1.151760
   16.000000    1.135722    1.064878    1.132711
   16.500000    1.231980    1.174539    1.230416
   17.000000    1.230543    1.345005    1.220863
   17.500000    1.373809    1.291814    1.330012
   18.000000    1.342209    1.280715    1.232420
   18.500000    1.341505    1.316765    1.286331
   19.000000    1.331895    1.368839    1.367515
   19.500000    1.464659    1.449806    1.444212
   20.000000    1.575036    1.618989    1.565756
   20.500000    1.663939    1.573702    1.575703
   21.000000    1.594034    1.497562    1.535854
   21.500000    1.497356    1.454190    1.529518
   22.000000    1.468592    1.431241    1.476111
   22.500000    1.408184    1.421297    1.454952
   23.000000    1.367747    1.428019    1.425874
   23.500000    1.328857    1.357663    1.361780
   24.000000    1.184641    1.175181    1.144872
```

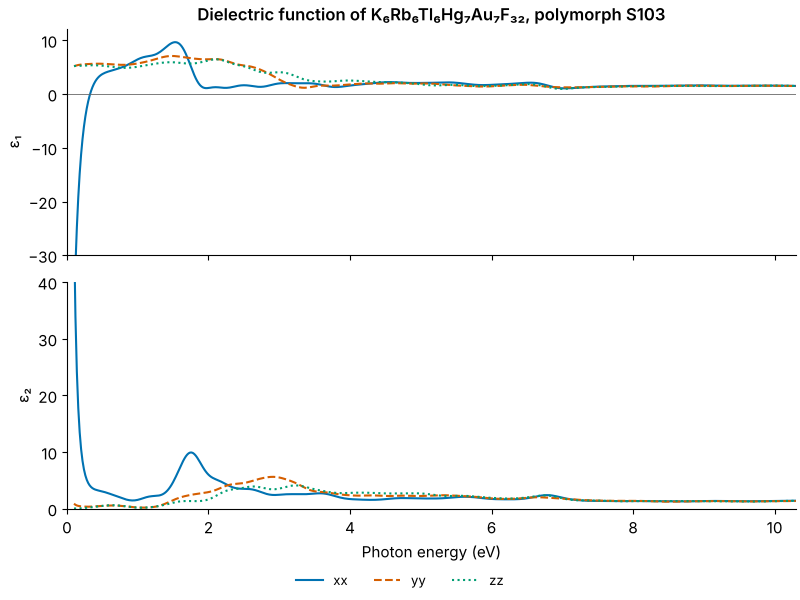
The real (top) and imaginary (bottom) diagonal parts of the dielectric tensor from independent transitions in r²SCAN+rVV10, with the free electrons' term. It is drawn from 0.1 eV, with the scales cut.

The table gives the tensor that results, in the axes above, each value as a mean over 0.02 eV. The complex index is n + ik = √ε, the absorption coefficient is α = 4πk/λ, and the reflectance face on is |(√ε − 1)/(√ε + 1)|². In the table n, k and α are those of the mean of the tensor's diagonal, and R is the mean over its three principal polarisations.

| Energy (eV) | ε₁ xx | ε₁ yy | ε₁ zz | ε₂ xx | ε₂ yy | ε₂ zz | n | k | α (1/µm) | R (%) |
| --- | --- | --- | --- | --- | --- | --- | --- | --- | --- | --- |
| 0.2 | -11.23 | 5.47 | 5.27 | 10.52 | 0.42 | 0.08 | 1.325 | 1.386 | 2.81 | 33.9 |
| 0.3 | -1.39 | 5.57 | 5.33 | 4.55 | 0.36 | 0.19 | 1.839 | 0.462 | 1.41 | 23.3 |
| 0.4 | 2.33 | 5.63 | 5.33 | 3.38 | 0.41 | 0.36 | 2.130 | 0.325 | 1.32 | 16.6 |
| 0.5 | 3.70 | 5.62 | 5.25 | 3.05 | 0.50 | 0.51 | 2.225 | 0.304 | 1.54 | 16.3 |
| 0.6 | 4.24 | 5.55 | 5.12 | 2.67 | 0.57 | 0.60 | 2.247 | 0.284 | 1.73 | 16.1 |
| 0.7 | 4.62 | 5.46 | 4.96 | 2.21 | 0.56 | 0.60 | 2.253 | 0.249 | 1.77 | 15.7 |
| 0.8 | 5.07 | 5.42 | 4.86 | 1.76 | 0.46 | 0.48 | 2.271 | 0.198 | 1.61 | 15.6 |
| 0.9 | 5.72 | 5.49 | 4.90 | 1.47 | 0.32 | 0.30 | 2.322 | 0.151 | 1.38 | 16.1 |
| 1.0 | 6.44 | 5.68 | 5.07 | 1.56 | 0.23 | 0.19 | 2.397 | 0.138 | 1.40 | 17.1 |
| 1.1 | 6.91 | 5.94 | 5.30 | 1.95 | 0.20 | 0.19 | 2.465 | 0.159 | 1.77 | 18.1 |
| 1.2 | 7.15 | 6.28 | 5.53 | 2.22 | 0.27 | 0.29 | 2.520 | 0.184 | 2.24 | 19.0 |
| 1.3 | 7.69 | 6.66 | 5.73 | 2.33 | 0.50 | 0.48 | 2.596 | 0.213 | 2.80 | 20.0 |
| 1.4 | 8.71 | 6.97 | 5.88 | 2.97 | 0.94 | 0.75 | 2.697 | 0.288 | 4.09 | 21.4 |
| 1.5 | 9.57 | 7.06 | 5.90 | 4.70 | 1.51 | 1.06 | 2.775 | 0.437 | 6.64 | 22.8 |
| 1.6 | 9.19 | 6.93 | 5.78 | 7.33 | 1.99 | 1.30 | 2.776 | 0.638 | 10.34 | 23.9 |
| 1.7 | 6.85 | 6.74 | 5.67 | 9.56 | 2.31 | 1.36 | 2.665 | 0.828 | 14.27 | 24.7 |
| 1.8 | 3.50 | 6.58 | 5.70 | 9.65 | 2.55 | 1.34 | 2.469 | 0.914 | 16.68 | 25.1 |
| 1.9 | 1.40 | 6.46 | 5.91 | 7.78 | 2.74 | 1.38 | 2.309 | 0.859 | 16.53 | 24.8 |
| 2.0 | 1.11 | 6.45 | 6.24 | 6.01 | 2.94 | 1.65 | 2.281 | 0.774 | 15.69 | 23.8 |
| 2.1 | 1.26 | 6.48 | 6.45 | 5.21 | 3.29 | 2.23 | 2.309 | 0.775 | 16.49 | 23.4 |
| 2.2 | 1.16 | 6.34 | 6.26 | 4.65 | 3.81 | 2.91 | 2.295 | 0.825 | 18.41 | 23.2 |
| 2.3 | 1.20 | 5.94 | 5.81 | 4.00 | 4.23 | 3.33 | 2.247 | 0.857 | 19.98 | 22.4 |
| 2.4 | 1.47 | 5.53 | 5.43 | 3.60 | 4.40 | 3.50 | 2.213 | 0.867 | 21.08 | 21.3 |
| 2.5 | 1.62 | 5.30 | 5.15 | 3.52 | 4.53 | 3.71 | 2.196 | 0.892 | 22.61 | 21.1 |
| 2.6 | 1.51 | 5.09 | 4.72 | 3.44 | 4.84 | 3.91 | 2.158 | 0.941 | 24.80 | 21.3 |
| 2.7 | 1.34 | 4.69 | 4.22 | 3.13 | 5.20 | 3.86 | 2.089 | 0.973 | 26.62 | 20.9 |
| 2.8 | 1.41 | 4.13 | 3.95 | 2.69 | 5.49 | 3.59 | 2.025 | 0.969 | 27.49 | 19.8 |
| 2.9 | 1.71 | 3.44 | 3.97 | 2.44 | 5.63 | 3.43 | 1.991 | 0.962 | 28.28 | 19.1 |
| 3.0 | 1.96 | 2.68 | 4.04 | 2.46 | 5.51 | 3.55 | 1.963 | 0.979 | 29.76 | 19.3 |
| 3.1 | 2.02 | 2.05 | 3.90 | 2.55 | 5.17 | 3.87 | 1.917 | 1.008 | 31.67 | 19.6 |
| 3.2 | 2.00 | 1.55 | 3.47 | 2.57 | 4.72 | 4.10 | 1.844 | 1.030 | 33.41 | 19.5 |
| 3.3 | 1.99 | 1.20 | 2.93 | 2.56 | 4.11 | 4.04 | 1.754 | 1.018 | 34.03 | 18.9 |
| 3.4 | 2.00 | 1.19 | 2.55 | 2.58 | 3.46 | 3.75 | 1.688 | 0.967 | 33.33 | 17.5 |
| 3.5 | 1.92 | 1.42 | 2.38 | 2.68 | 3.08 | 3.43 | 1.661 | 0.923 | 32.73 | 16.4 |
| 3.6 | 1.68 | 1.56 | 2.32 | 2.71 | 2.96 | 3.18 | 1.633 | 0.903 | 32.95 | 15.8 |
| 3.7 | 1.40 | 1.55 | 2.31 | 2.53 | 2.83 | 2.96 | 1.587 | 0.873 | 32.75 | 15.0 |
| 3.8 | 1.29 | 1.58 | 2.39 | 2.18 | 2.63 | 2.79 | 1.554 | 0.816 | 31.43 | 13.7 |
| 3.9 | 1.39 | 1.67 | 2.48 | 1.87 | 2.47 | 2.76 | 1.556 | 0.760 | 30.05 | 12.6 |
| 4.0 | 1.56 | 1.77 | 2.50 | 1.71 | 2.37 | 2.80 | 1.573 | 0.728 | 29.50 | 12.0 |
| 4.1 | 1.71 | 1.87 | 2.45 | 1.63 | 2.31 | 2.83 | 1.587 | 0.712 | 29.58 | 11.7 |
| 4.2 | 1.84 | 1.95 | 2.37 | 1.59 | 2.33 | 2.83 | 1.596 | 0.704 | 29.99 | 11.7 |
| 4.3 | 1.97 | 1.95 | 2.28 | 1.56 | 2.35 | 2.80 | 1.599 | 0.701 | 30.54 | 11.7 |
| 4.4 | 2.10 | 1.91 | 2.22 | 1.60 | 2.31 | 2.75 | 1.599 | 0.693 | 30.93 | 11.6 |
| 4.5 | 2.19 | 1.94 | 2.19 | 1.69 | 2.25 | 2.70 | 1.607 | 0.688 | 31.39 | 11.6 |
| 4.6 | 2.20 | 2.00 | 2.17 | 1.80 | 2.25 | 2.70 | 1.615 | 0.697 | 32.48 | 11.8 |
| 4.7 | 2.14 | 1.99 | 2.12 | 1.87 | 2.30 | 2.71 | 1.610 | 0.713 | 33.97 | 12.0 |
| 4.8 | 2.07 | 1.93 | 2.04 | 1.87 | 2.30 | 2.72 | 1.593 | 0.721 | 35.08 | 12.0 |
| 4.9 | 2.05 | 1.92 | 1.94 | 1.84 | 2.26 | 2.73 | 1.577 | 0.721 | 35.80 | 11.9 |
| 5.0 | 2.05 | 1.94 | 1.80 | 1.82 | 2.25 | 2.70 | 1.565 | 0.721 | 36.52 | 11.9 |
| 5.1 | 2.07 | 1.95 | 1.65 | 1.81 | 2.30 | 2.59 | 1.551 | 0.719 | 37.17 | 11.8 |
| 5.2 | 2.10 | 1.89 | 1.59 | 1.81 | 2.36 | 2.42 | 1.539 | 0.713 | 37.59 | 11.6 |
| 5.3 | 2.14 | 1.79 | 1.62 | 1.84 | 2.38 | 2.29 | 1.533 | 0.708 | 38.03 | 11.5 |
| 5.4 | 2.15 | 1.68 | 1.68 | 1.94 | 2.36 | 2.24 | 1.531 | 0.712 | 38.96 | 11.5 |
| 5.5 | 2.09 | 1.59 | 1.69 | 2.05 | 2.30 | 2.27 | 1.521 | 0.725 | 40.39 | 11.7 |
| 5.6 | 1.95 | 1.52 | 1.62 | 2.11 | 2.23 | 2.28 | 1.497 | 0.736 | 41.80 | 11.7 |
| 5.7 | 1.80 | 1.46 | 1.53 | 2.08 | 2.16 | 2.22 | 1.462 | 0.737 | 42.56 | 11.5 |
| 5.8 | 1.68 | 1.40 | 1.47 | 1.97 | 2.07 | 2.11 | 1.427 | 0.718 | 42.24 | 10.9 |
| 5.9 | 1.65 | 1.38 | 1.47 | 1.83 | 1.94 | 2.00 | 1.404 | 0.685 | 40.97 | 10.2 |
| 6.0 | 1.70 | 1.42 | 1.50 | 1.72 | 1.82 | 1.92 | 1.402 | 0.650 | 39.53 | 9.5 |
| 6.1 | 1.77 | 1.50 | 1.55 | 1.68 | 1.75 | 1.85 | 1.413 | 0.624 | 38.55 | 9.0 |
| 6.2 | 1.83 | 1.58 | 1.62 | 1.66 | 1.73 | 1.81 | 1.430 | 0.607 | 38.12 | 8.9 |
| 6.3 | 1.91 | 1.65 | 1.70 | 1.66 | 1.75 | 1.81 | 1.454 | 0.599 | 38.24 | 8.9 |
| 6.4 | 2.00 | 1.70 | 1.79 | 1.71 | 1.82 | 1.87 | 1.483 | 0.607 | 39.35 | 9.2 |
| 6.5 | 2.09 | 1.69 | 1.83 | 1.85 | 1.93 | 1.99 | 1.508 | 0.637 | 41.98 | 10.0 |
| 6.6 | 2.08 | 1.59 | 1.78 | 2.08 | 2.01 | 2.17 | 1.513 | 0.689 | 46.09 | 10.9 |
| 6.7 | 1.89 | 1.45 | 1.58 | 2.31 | 2.01 | 2.32 | 1.483 | 0.747 | 50.71 | 11.8 |
| 6.8 | 1.54 | 1.34 | 1.28 | 2.40 | 1.95 | 2.33 | 1.416 | 0.786 | 54.14 | 12.2 |
| 6.9 | 1.20 | 1.27 | 1.02 | 2.24 | 1.86 | 2.13 | 1.331 | 0.780 | 54.53 | 11.9 |
| 7.0 | 1.05 | 1.23 | 0.94 | 1.95 | 1.76 | 1.84 | 1.267 | 0.729 | 51.74 | 10.7 |
| 7.1 | 1.07 | 1.23 | 1.02 | 1.70 | 1.67 | 1.61 | 1.244 | 0.667 | 48.00 | 9.2 |
| 7.2 | 1.14 | 1.23 | 1.14 | 1.54 | 1.60 | 1.50 | 1.247 | 0.620 | 45.25 | 8.2 |
| 7.3 | 1.23 | 1.25 | 1.23 | 1.44 | 1.53 | 1.47 | 1.257 | 0.588 | 43.51 | 7.6 |
| 7.4 | 1.31 | 1.29 | 1.27 | 1.39 | 1.47 | 1.45 | 1.269 | 0.567 | 42.54 | 7.2 |
| 7.5 | 1.36 | 1.32 | 1.30 | 1.38 | 1.44 | 1.44 | 1.278 | 0.554 | 42.12 | 7.0 |
| 7.6 | 1.40 | 1.35 | 1.31 | 1.36 | 1.41 | 1.40 | 1.283 | 0.542 | 41.74 | 6.8 |
| 7.7 | 1.44 | 1.38 | 1.33 | 1.34 | 1.39 | 1.36 | 1.290 | 0.528 | 41.22 | 6.6 |
| 7.8 | 1.48 | 1.41 | 1.39 | 1.33 | 1.39 | 1.32 | 1.301 | 0.519 | 41.03 | 6.5 |
| 7.9 | 1.50 | 1.42 | 1.44 | 1.35 | 1.39 | 1.32 | 1.310 | 0.517 | 41.40 | 6.5 |
| 8.0 | 1.50 | 1.41 | 1.47 | 1.35 | 1.39 | 1.34 | 1.314 | 0.519 | 42.06 | 6.5 |
| 8.1 | 1.49 | 1.40 | 1.47 | 1.35 | 1.38 | 1.36 | 1.313 | 0.519 | 42.59 | 6.5 |
| 8.2 | 1.50 | 1.38 | 1.47 | 1.33 | 1.35 | 1.36 | 1.309 | 0.514 | 42.72 | 6.4 |
| 8.3 | 1.51 | 1.39 | 1.47 | 1.31 | 1.30 | 1.35 | 1.308 | 0.505 | 42.46 | 6.3 |
| 8.4 | 1.52 | 1.42 | 1.49 | 1.30 | 1.26 | 1.34 | 1.312 | 0.496 | 42.19 | 6.1 |
| 8.5 | 1.54 | 1.47 | 1.50 | 1.29 | 1.24 | 1.35 | 1.320 | 0.491 | 42.26 | 6.1 |
| 8.6 | 1.56 | 1.51 | 1.50 | 1.29 | 1.25 | 1.36 | 1.327 | 0.490 | 42.69 | 6.1 |
| 8.7 | 1.58 | 1.54 | 1.48 | 1.29 | 1.28 | 1.36 | 1.332 | 0.491 | 43.34 | 6.2 |
| 8.8 | 1.59 | 1.55 | 1.48 | 1.31 | 1.30 | 1.35 | 1.335 | 0.494 | 44.07 | 6.3 |
| 8.9 | 1.60 | 1.54 | 1.47 | 1.33 | 1.32 | 1.34 | 1.337 | 0.497 | 44.85 | 6.3 |
| 9.0 | 1.60 | 1.53 | 1.47 | 1.35 | 1.34 | 1.33 | 1.336 | 0.501 | 45.70 | 6.4 |
| 9.1 | 1.58 | 1.52 | 1.47 | 1.37 | 1.35 | 1.32 | 1.333 | 0.505 | 46.56 | 6.4 |
| 9.2 | 1.55 | 1.49 | 1.47 | 1.37 | 1.35 | 1.31 | 1.327 | 0.506 | 47.18 | 6.4 |
| 9.3 | 1.53 | 1.48 | 1.48 | 1.36 | 1.33 | 1.30 | 1.321 | 0.502 | 47.34 | 6.3 |
| 9.4 | 1.52 | 1.48 | 1.48 | 1.34 | 1.30 | 1.28 | 1.319 | 0.496 | 47.26 | 6.2 |
| 9.5 | 1.53 | 1.49 | 1.50 | 1.33 | 1.29 | 1.28 | 1.321 | 0.490 | 47.23 | 6.1 |
| 9.6 | 1.54 | 1.51 | 1.51 | 1.32 | 1.28 | 1.27 | 1.326 | 0.487 | 47.40 | 6.1 |
| 9.7 | 1.55 | 1.53 | 1.53 | 1.32 | 1.29 | 1.28 | 1.332 | 0.487 | 47.88 | 6.1 |
| 9.8 | 1.55 | 1.54 | 1.55 | 1.33 | 1.31 | 1.29 | 1.337 | 0.490 | 48.72 | 6.2 |
| 9.9 | 1.55 | 1.53 | 1.56 | 1.34 | 1.34 | 1.31 | 1.340 | 0.497 | 49.82 | 6.3 |
| 10.0 | 1.55 | 1.51 | 1.56 | 1.36 | 1.35 | 1.34 | 1.341 | 0.504 | 51.04 | 6.4 |
| 10.1 | 1.55 | 1.50 | 1.55 | 1.38 | 1.35 | 1.38 | 1.339 | 0.511 | 52.33 | 6.6 |
| 10.2 | 1.53 | 1.49 | 1.52 | 1.40 | 1.36 | 1.40 | 1.335 | 0.519 | 53.66 | 6.7 |
| 10.5 | 1.43 | 1.44 | 1.44 | 1.41 | 1.37 | 1.40 | 1.311 | 0.531 | 56.53 | 6.7 |
| 11.0 | 1.34 | 1.35 | 1.32 | 1.35 | 1.34 | 1.32 | 1.270 | 0.526 | 58.61 | 6.4 |
| 11.5 | 1.33 | 1.30 | 1.34 | 1.23 | 1.26 | 1.24 | 1.253 | 0.496 | 57.80 | 5.8 |
| 12.0 | 1.34 | 1.34 | 1.33 | 1.23 | 1.23 | 1.24 | 1.255 | 0.491 | 59.66 | 5.7 |
| 12.5 | 1.30 | 1.31 | 1.35 | 1.16 | 1.20 | 1.17 | 1.243 | 0.472 | 59.82 | 5.4 |
| 13.0 | 1.36 | 1.31 | 1.33 | 1.13 | 1.20 | 1.21 | 1.248 | 0.473 | 62.32 | 5.4 |
| 13.5 | 1.38 | 1.30 | 1.33 | 1.16 | 1.14 | 1.17 | 1.246 | 0.464 | 63.47 | 5.2 |
| 14.0 | 1.33 | 1.31 | 1.29 | 1.22 | 1.16 | 1.18 | 1.241 | 0.479 | 67.94 | 5.5 |
| 14.5 | 1.29 | 1.28 | 1.29 | 1.16 | 1.14 | 1.14 | 1.227 | 0.468 | 68.74 | 5.2 |
| 15.0 | 1.30 | 1.27 | 1.29 | 1.15 | 1.18 | 1.16 | 1.229 | 0.473 | 71.93 | 5.3 |
| 15.5 | 1.30 | 1.24 | 1.30 | 1.12 | 1.10 | 1.15 | 1.222 | 0.460 | 72.30 | 5.1 |
| 16.0 | 1.40 | 1.35 | 1.32 | 1.14 | 1.06 | 1.14 | 1.248 | 0.446 | 72.40 | 5.0 |
| 16.5 | 1.31 | 1.39 | 1.27 | 1.23 | 1.17 | 1.24 | 1.249 | 0.485 | 81.17 | 5.6 |
| 17.0 | 1.37 | 1.31 | 1.33 | 1.23 | 1.35 | 1.21 | 1.259 | 0.501 | 86.35 | 6.0 |
| 17.5 | 1.26 | 1.20 | 1.18 | 1.37 | 1.28 | 1.33 | 1.227 | 0.540 | 95.83 | 6.5 |
| 18.0 | 1.20 | 1.23 | 1.20 | 1.34 | 1.28 | 1.23 | 1.220 | 0.526 | 95.98 | 6.2 |
| 18.5 | 1.13 | 1.18 | 1.21 | 1.34 | 1.31 | 1.28 | 1.211 | 0.543 | 101.74 | 6.5 |
| 19.0 | 1.19 | 1.19 | 1.22 | 1.33 | 1.37 | 1.37 | 1.227 | 0.552 | 106.32 | 6.8 |
| 19.5 | 1.17 | 1.17 | 1.14 | 1.46 | 1.45 | 1.45 | 1.229 | 0.592 | 117.09 | 7.6 |
| 20.0 | 1.10 | 1.03 | 1.05 | 1.57 | 1.62 | 1.56 | 1.218 | 0.649 | 131.65 | 8.8 |
| 20.5 | 0.87 | 0.79 | 0.87 | 1.67 | 1.57 | 1.57 | 1.152 | 0.697 | 144.92 | 10.0 |
| 21.0 | 0.68 | 0.71 | 0.77 | 1.59 | 1.50 | 1.54 | 1.100 | 0.701 | 149.31 | 10.2 |
| 21.5 | 0.60 | 0.64 | 0.68 | 1.49 | 1.45 | 1.52 | 1.063 | 0.701 | 152.78 | 10.4 |
| 22.0 | 0.49 | 0.55 | 0.52 | 1.48 | 1.44 | 1.47 | 1.019 | 0.718 | 160.16 | 11.2 |
| 22.5 | 0.41 | 0.48 | 0.44 | 1.40 | 1.42 | 1.46 | 0.985 | 0.724 | 165.10 | 11.8 |
| 23.0 | 0.32 | 0.35 | 0.34 | 1.37 | 1.44 | 1.42 | 0.946 | 0.745 | 173.76 | 12.9 |
| 23.5 | 0.22 | 0.21 | 0.13 | 1.33 | 1.36 | 1.37 | 0.880 | 0.768 | 182.95 | 14.7 |
| 24.0 | 0.04 | 0.03 | 0.03 | 1.18 | 1.18 | 1.14 | 0.775 | 0.753 | 183.14 | 16.6 |

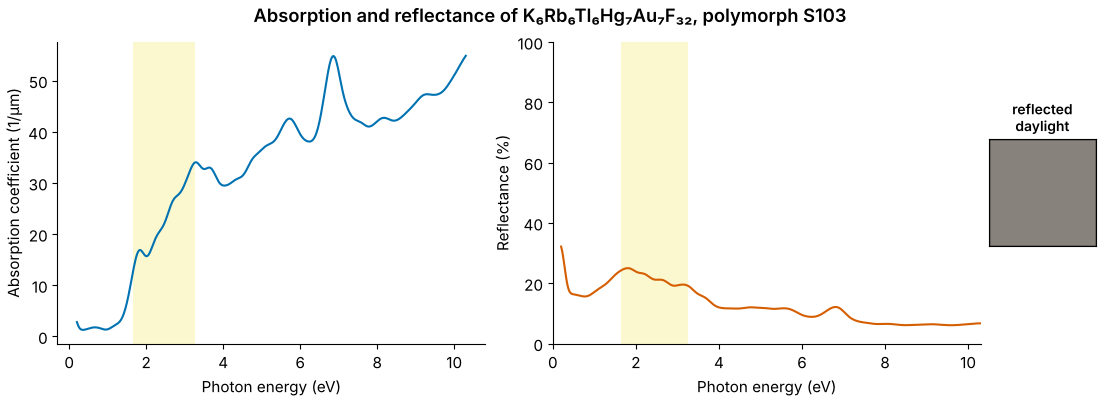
The absorption coefficient of the mean permittivity (left), and the reflectance face on as a mean over polarisations, smoothed by 0.05 eV (middle). Yellow marks the visible range. The square is the colour of reflected daylight.

Reflected daylight has the CIELAB coordinates L* 55, a* 1, b* 4, which is grey.

These are the most prominent peaks of the mean ε₂ between bands below 10 eV, after smoothing by 0.1 eV.

| Energy (eV) | ε₂ |
| --- | --- |
| 0.58 | 1.07 |
| 1.78 | 4.24 |
| 2.66 | 4.02 |
| 6.74 | 2.17 |

#### Energy loss and films

A fast electron loses energy in proportion to −Im(1/ε), which peaks at a plasmon, where ε₁ passes through zero. A peak at which ε₁ stays far from zero comes from transitions between bands, and the main plasmon can lie above the range shown. Local fields, which are left out, move such peaks. The curve is highest near the end of its range, and isn't reliable there, since local fields can damp such a rise strongly and the calculated bands are running out.

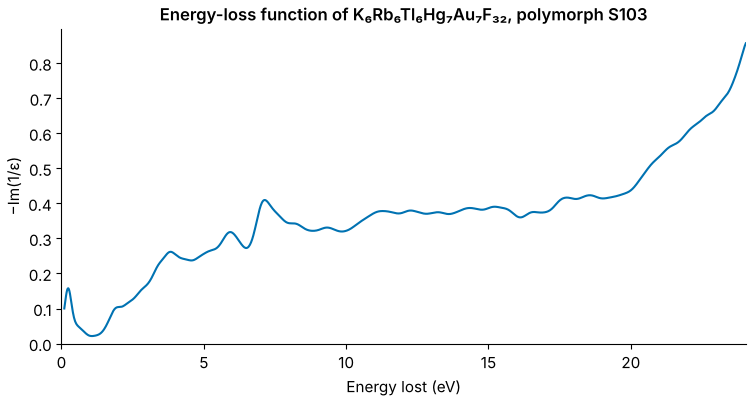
The loss function of the mean permittivity, as fast electrons would see it at small angles, smoothed by 0.1 eV.

| Peak (eV) | −Im(1/ε) | ε₁ there | ε₂ there |
| --- | --- | --- | --- |
| 7.14 | 0.41 | 1.13 | 1.61 |

A free-standing film of thickness d passes the share |(1 − r²) e^(iδ) / (1 − r² e^(2iδ))|² of the light, with r = (√ε − 1)/(√ε + 1) and δ = 2π √ε d/λ. The table gives it in %, for the mean permittivity.

| Wavelength (nm) | 5 nm | 20 nm | 50 nm |
| --- | --- | --- | --- |
| 193 | 75.7 | 39.9 | 13.4 |
| 248 | 76.4 | 40.8 | 15.5 |
| 355 | 77.4 | 42.1 | 17.3 |
| 405 | 75.4 | 39.1 | 16.5 |
| 486 | 77.9 | 42.4 | 20.4 |
| 589 | 82.7 | 49.7 | 26.3 |
| 656 | 82.7 | 50.1 | 26.0 |
| 1064 | 96.9 | 83.6 | 57.7 |
| 1550 | 98.0 | 90.8 | 74.5 |
| 2500 | 98.3 | 92.7 | 81.2 |

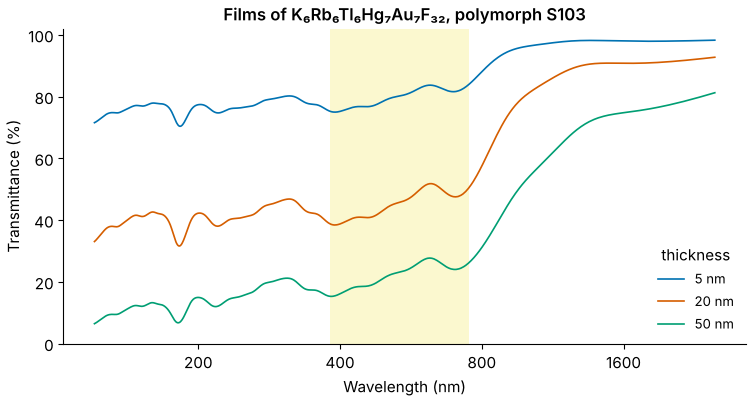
The transmittance of free-standing films of fine grains. Yellow marks the visible range.

#### Error bars

Each value was found again on each mesh alone. Its error bar is their standard deviation. The meshes are close to each other, and all have the same count along a₂ and a₃, so that covers only part of the sampling's error, and not the smearing, the functional or the assumed damping. Every mesh has the carriers' plasma energies, whose own error is left out.

|  | Value | 2×2×2 | 3×2×2 | 4×2×2 | ± |
| --- | --- | --- | --- | --- | --- |
| Plasma edge along x, where ε₁ first rises through zero (eV) | 0.33 | 0.37 | 0.32 | 0.30 | 0.04 |
| Reflectance at 193 nm (%) | 9.4 | 9.5 | 9.4 | 9.3 | 0.1 |
| Reflectance at 450 nm (%) | 20.3 | 19.8 | 20.7 | 20.6 | 0.5 |
| Reflectance at 589 nm (%) | 23.4 | 23.0 | 22.6 | 25.1 | 1.3 |
| Reflectance at 1550 nm (%) | 15.6 | 15.4 | 15.0 | 16.3 | 0.7 |

#### Limits

n, k, α, the loss function and the films use the plain mean of ε, which is rough wherever ε₁ has unlike signs along the axes.

Not in the loss function: the higher bands that are left out lower its peak, often by over 10% in height, and can make another peak the highest.

## Fermi surface and conduction of K6Rb6Tl6Hg7Au7F32 (S103)

The bands are VASP's, in r²SCAN, with a Hubbard U where the polymorph has one.

The values are those of state S103, which stands for the polymorph.

The cell, in Å, is the one relaxed in r²SCAN+rVV10, with 64 atoms. Tensors are in its Cartesian frame.

```
    6.9241     0.0001    -0.0007
   -0.5098    11.2239    -0.0093
   -3.4188    -5.1010    15.7193
```

The density was found in r²SCAN without spin polarisation or U, in VASP, with plane waves to 500 eV on a 5×3×2 mesh. The last run stopped on the change in energy, with the density's residual still at 0.022. The levels were then calculated on a 10×6×6 mesh, at 184 distinct points, and BoltzTraP2's Fourier series carried them to a 75×45×33 one. All that took 14114 s on 60 CPUs (AMD EPYC). These are the levels of the 3 bands that come nearest to the Fermi level, in eV from VASP's value of it, at the 120 points where one is nearest.

| k | Band 346 | Band 347 | Band 348 |
| --- | --- | --- | --- |
| (−0.2, 0.333, 0.167) | −0.641 | −0.407 | −0.027 |
| (−0.2, 0.333, 0.333) | −0.643 | −0.408 | −0.028 |
| (−0.2, 0.333, 0) | −0.639 | −0.406 | −0.030 |
| (−0.2, 0.333, 0.5) | −0.643 | −0.408 | −0.031 |
| (0.2, −0.333, 0.167) | −0.639 | −0.406 | −0.033 |
| (0.2, −0.333, 0.333) | −0.641 | −0.408 | −0.033 |
| (−0.2, 0.167, 0.167) | −0.626 | −0.409 | −0.035 |
| (−0.2, 0.5, 0.167) | −0.674 | −0.384 | −0.036 |
| (−0.2, 0.167, 0.333) | −0.628 | −0.411 | −0.036 |
| (−0.2, 0.5, 0.333) | −0.676 | −0.385 | −0.037 |
| (−0.2, 0.167, 0) | −0.624 | −0.408 | −0.038 |
| (0.2, 0.5, 0) | −0.672 | −0.383 | −0.038 |
| (−0.2, 0.167, 0.5) | −0.628 | −0.411 | −0.039 |
| (0.2, 0.5, 0.5) | −0.676 | −0.386 | −0.040 |
| (0.2, 0.5, 0.167) | −0.672 | −0.384 | −0.041 |
| (0.2, −0.167, 0.167) | −0.624 | −0.409 | −0.041 |
| (0.2, 0.5, 0.333) | −0.674 | −0.385 | −0.042 |
| (0.2, −0.167, 0.333) | −0.626 | −0.410 | −0.042 |
| (−0.2, 0, 0.167) | −0.649 | −0.391 | −0.047 |
| (−0.2, 0, 0.333) | −0.651 | −0.394 | −0.047 |
| (0.2, 0, 0) | −0.648 | −0.390 | −0.049 |
| (0.2, 0, 0.5) | −0.651 | −0.394 | −0.050 |
| (−0.2, −0.333, 0.167) | −0.701 | −0.358 | −0.051 |
| (0.2, 0, 0.167) | −0.648 | −0.391 | −0.052 |
| (−0.2, −0.333, 0.333) | −0.702 | −0.360 | −0.052 |
| (0.2, 0.333, 0) | −0.700 | −0.357 | −0.053 |
| (−0.2, −0.167, 0.167) | −0.691 | −0.364 | −0.053 |
| (0.2, 0, 0.333) | −0.650 | −0.393 | −0.053 |
| (−0.2, −0.167, 0.333) | −0.692 | −0.366 | −0.054 |
| (0.2, 0.333, 0.5) | −0.702 | −0.360 | −0.054 |
| (0.2, 0.167, 0) | −0.689 | −0.362 | −0.055 |
| (0.2, 0.333, 0.167) | −0.699 | −0.357 | −0.055 |
| (0.2, 0.333, 0.333) | −0.701 | −0.359 | −0.056 |
| (0.2, 0.167, 0.5) | −0.692 | −0.367 | −0.056 |
| (0.2, 0.167, 0.167) | −0.689 | −0.363 | −0.058 |
| (0.2, 0.167, 0.333) | −0.691 | −0.365 | −0.058 |
| (0.3, 0.167, 0.167) | −0.803 | −0.380 | 0.064 |
| (0.3, 0.167, 0) | −0.803 | −0.379 | 0.065 |
| (0.3, 0.167, 0.333) | −0.804 | −0.382 | 0.065 |
| (−0.3, −0.167, 0.167) | −0.804 | −0.380 | 0.067 |
| (0.3, 0.167, 0.5) | −0.805 | −0.383 | 0.067 |
| (−0.3, −0.167, 0.333) | −0.805 | −0.382 | 0.068 |
| (0.3, 0.333, 0.167) | −0.778 | −0.380 | 0.075 |
| (0.3, 0, 0) | −0.785 | −0.406 | 0.076 |
| (0.3, 0.333, 0) | −0.777 | −0.379 | 0.076 |
| (0.3, 0, 0.167) | −0.785 | −0.407 | 0.076 |
| (0.3, 0.333, 0.333) | −0.779 | −0.382 | 0.076 |
| (0.3, 0, 0.333) | −0.786 | −0.410 | 0.077 |
| (−0.3, −0.333, 0.167) | −0.779 | −0.380 | 0.078 |
| (0.3, 0.333, 0.5) | −0.780 | −0.383 | 0.078 |
| (−0.3, 0, 0.167) | −0.786 | −0.407 | 0.079 |
| (−0.3, −0.333, 0.333) | −0.780 | −0.382 | 0.079 |
| (0.3, 0, 0.5) | −0.788 | −0.411 | 0.079 |
| (−0.3, 0, 0.333) | −0.787 | −0.409 | 0.080 |
| (0.3, −0.167, 0.167) | −0.748 | −0.433 | 0.100 |
| (−0.3, 0.167, 0) | −0.748 | −0.432 | 0.102 |
| (0.3, −0.167, 0.333) | −0.750 | −0.435 | 0.102 |
| (−0.3, 0.167, 0.167) | −0.749 | −0.433 | 0.104 |
| (−0.3, 0.167, 0.5) | −0.751 | −0.436 | 0.104 |
| (0.3, 0.5, 0.167) | −0.738 | −0.414 | 0.105 |
| (−0.3, 0.167, 0.333) | −0.751 | −0.435 | 0.105 |
| (0.3, 0.5, 0) | −0.738 | −0.413 | 0.106 |
| (0.3, 0.5, 0.333) | −0.740 | −0.415 | 0.106 |
| (−0.3, 0.5, 0.167) | −0.739 | −0.414 | 0.108 |
| (0.3, 0.5, 0.5) | −0.741 | −0.416 | 0.108 |
| (−0.3, 0.5, 0.333) | −0.741 | −0.415 | 0.109 |
| (0.3, −0.333, 0.167) | −0.727 | −0.439 | 0.118 |
| (0.3, −0.333, 0.333) | −0.729 | −0.441 | 0.119 |
| (−0.3, 0.333, 0) | −0.727 | −0.438 | 0.120 |
| (−0.3, 0.333, 0.167) | −0.728 | −0.439 | 0.122 |
| (−0.3, 0.333, 0.5) | −0.730 | −0.442 | 0.122 |
| (−0.3, 0.333, 0.333) | −0.730 | −0.441 | 0.123 |
| (0.4, 0, 0) | −0.940 | −0.508 | 0.124 |
| (0.4, 0.167, 0) | −0.933 | −0.484 | 0.124 |
| (0.4, 0, 0.167) | −0.941 | −0.509 | 0.124 |
| (0.4, 0.167, 0.167) | −0.934 | −0.485 | 0.124 |
| (−0.4, −0.167, 0.167) | −0.934 | −0.485 | 0.125 |
| (0.4, 0, 0.333) | −0.942 | −0.511 | 0.125 |
| (0.4, 0.167, 0.333) | −0.935 | −0.487 | 0.125 |
| (−0.4, −0.167, 0.333) | −0.935 | −0.486 | 0.125 |
| (0.4, 0.167, 0.5) | −0.935 | −0.487 | 0.125 |
| (−0.4, 0, 0.167) | −0.941 | −0.509 | 0.126 |
| (−0.4, 0, 0.333) | −0.942 | −0.511 | 0.127 |
| (0.4, 0, 0.5) | −0.943 | −0.512 | 0.127 |
| (0.5, 0, 0) | −1.024 | −0.571 | 0.141 |
| (0.5, 0, 0.167) | −1.025 | −0.572 | 0.142 |
| (0.5, 0, 0.333) | −1.026 | −0.574 | 0.143 |
| (0.5, 0, 0.5) | −1.026 | −0.575 | 0.143 |
| (0.4, 0.333, 0) | −0.893 | −0.476 | 0.151 |
| (0.4, 0.333, 0.167) | −0.894 | −0.477 | 0.151 |
| (0.4, −0.167, 0.167) | −0.910 | −0.523 | 0.151 |
| (−0.4, 0.167, 0) | −0.910 | −0.521 | 0.152 |
| (−0.4, −0.333, 0.167) | −0.893 | −0.477 | 0.152 |
| (0.4, 0.333, 0.333) | −0.895 | −0.479 | 0.152 |
| (−0.4, 0.167, 0.167) | −0.911 | −0.522 | 0.153 |
| (−0.4, −0.333, 0.333) | −0.895 | −0.479 | 0.153 |
| (0.4, −0.167, 0.333) | −0.911 | −0.525 | 0.153 |
| (0.4, 0.333, 0.5) | −0.895 | −0.479 | 0.153 |
| (−0.4, 0.167, 0.333) | −0.912 | −0.524 | 0.154 |
| (−0.4, 0.167, 0.5) | −0.912 | −0.526 | 0.154 |
| (0.5, 0.167, 0) | −1.004 | −0.559 | 0.157 |
| (0.5, 0.167, 0.167) | −1.005 | −0.560 | 0.157 |
| (0.5, −0.167, 0.167) | −1.005 | −0.560 | 0.157 |
| (0.5, 0.167, 0.333) | −1.006 | −0.562 | 0.158 |
| (0.5, −0.167, 0.333) | −1.005 | −0.561 | 0.158 |
| (0.5, 0.167, 0.5) | −1.006 | −0.562 | 0.159 |
| (−0.4, 0.333, 0) | −0.874 | −0.515 | 0.184 |
| (0.4, 0.5, 0) | −0.864 | −0.495 | 0.184 |
| (0.4, 0.5, 0.167) | −0.864 | −0.496 | 0.184 |
| (0.4, −0.333, 0.167) | −0.875 | −0.516 | 0.184 |
| (−0.4, 0.333, 0.167) | −0.875 | −0.517 | 0.185 |
| (0.4, 0.5, 0.333) | −0.865 | −0.497 | 0.185 |
| (0.4, −0.333, 0.333) | −0.875 | −0.518 | 0.185 |
| (−0.4, 0.5, 0.167) | −0.864 | −0.496 | 0.186 |
| (−0.4, 0.333, 0.5) | −0.876 | −0.519 | 0.186 |
| (−0.4, 0.333, 0.333) | −0.876 | −0.519 | 0.187 |
| (−0.4, 0.5, 0.333) | −0.865 | −0.497 | 0.187 |
| (0.4, 0.5, 0.5) | −0.866 | −0.498 | 0.187 |
| (0.5, 0.333, 0) | −0.968 | −0.539 | 0.192 |
| (0.5, 0.333, 0.167) | −0.968 | −0.540 | 0.193 |

For the density VASP printed:

```
       N       E                     dE             d eps       ncg     rms          rms(c)
DAV:   1    -0.138517823786E+04   -0.13852E+04   -0.13290E+01 21405   0.197E+01    0.343E+01
DAV:   2    -0.138490300368E+04    0.27523E+00   -0.19438E+00 21210   0.936E+00    0.980E+00
DAV:   3    -0.138490821421E+04   -0.52105E-02   -0.46851E-01 24225   0.274E+00    0.966E+00
DAV:   4    -0.138491211671E+04   -0.39025E-02   -0.63522E-02 23955   0.121E+00    0.682E+00
DAV:   5    -0.138490741743E+04    0.46993E-02   -0.41970E-02 25230   0.116E+00    0.732E+00
DAV:   6    -0.138490376306E+04    0.36544E-02   -0.18229E-02 24450   0.718E-01    0.383E+00
DAV:   7    -0.138490367054E+04    0.92524E-04   -0.77946E-03 23100   0.367E-01    0.654E-01
DAV:   8    -0.138490380725E+04   -0.13671E-03   -0.17404E-03 16230   0.111E-01    0.161E+00
DAV:   9    -0.138490357139E+04    0.23586E-03   -0.50573E-04 11085   0.172E-01    0.257E-01
DAV:  10    -0.138490361584E+04   -0.44450E-04   -0.51496E-04 12495   0.808E-02    0.626E-01
DAV:  11    -0.138490354664E+04    0.69201E-04   -0.14510E-04 10020   0.982E-02    0.797E-01
DAV:  12    -0.138490349745E+04    0.49191E-04   -0.19742E-04 10275   0.778E-02    0.216E-01
DAV:  13    -0.138490350147E+04   -0.40223E-05   -0.11286E-04  8430   0.611E-02
   1 F= -.13849035E+04 E0= -.13848930E+04  d E =-.209853E-01
```

### The Fermi surface

Counting the electrons on the fine mesh at 300 K puts the Fermi level +26 meV from VASP's. The sheets are:

| Band | Share of the zone filled | States per eV and cell | Speed (10⁶ m/s) | Width (eV) |
| --- | --- | --- | --- | --- |
| 348 | 0.500 | 3.18 | 0.22 | 0.51 |

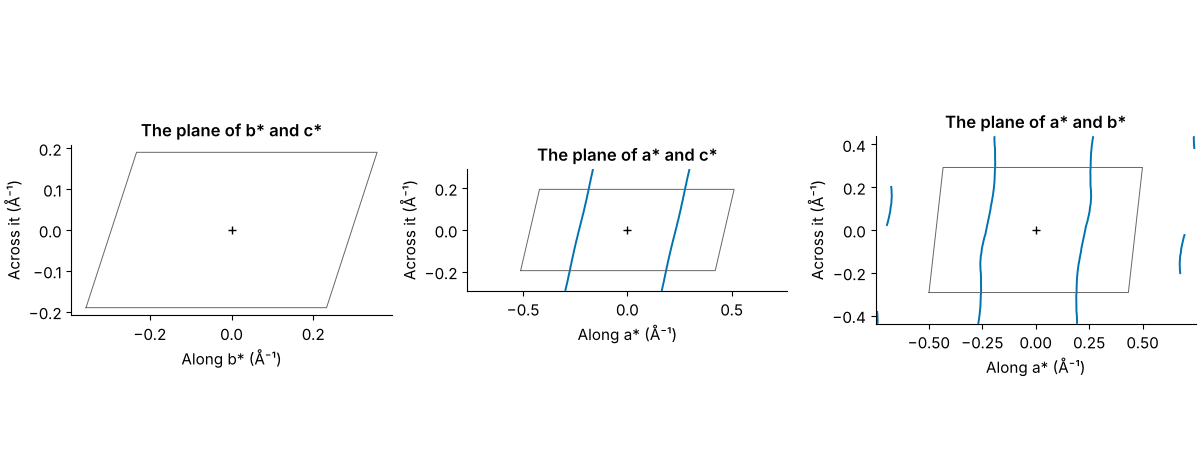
The Fermi surface of K6Rb6Tl6Hg7Au7F32 (S103), cut by three planes through Γ, which the cross marks. The grey outline is one cell of the reciprocal lattice, whose a*, b* and c* lie along the Cartesian directions (0.97, 0.04, 0.23), (0.00, 0.95, 0.31) and (0.00, 0.00, 1.00). No sheet crosses a plane that is empty.

### Conduction

With one time τ between collisions, σ/τ = e² ∑ vv (−∂f/∂E) over a unit volume. At 300 K, in 10¹⁹ S/(m s), it is:

```
    2.008     0.006     0.000
    0.006     0.029     0.000
    0.000     0.000     0.001
```

Each principal value gives a plasma energy ħ√(σ/τε₀). With one free path λ instead, σ/λ is the same sum with each term over its speed. In 10¹⁴ S/m² it is:

```
    0.866     0.001     0.000
    0.001     0.018     0.000
    0.000     0.000     0.000
```

1 band crosses the Fermi level, with 0.050 states per eV and atom and a root mean square speed of 0.22×10⁶ m/s. The unscreened plasma energies along the principal axes are 0.018, 0.12 and 0.99 eV. The product of the resistivity and the free path is 340×10⁻¹⁶ Ω m², the inverse of the mean σ/λ, which is for grains side by side.

| T (K) | Fermi level (meV) | States per eV and atom | σ/τ (S/(m s)) | σ/τ on the coarser mesh | S (μV/K) | S on the coarser mesh |
| --- | --- | --- | --- | --- | --- | --- |
| 300 | +26 | 0.0497 | 6.79×10¹⁸ | 6.53×10¹⁸ | +26.3 | +23.8 |
| 600 | +13 | 0.0524 | 6.55×10¹⁸ | 6.28×10¹⁸ | +38.5 | +37.0 |
| 900 | +6 | 0.0529 | 5.97×10¹⁸ | 5.71×10¹⁸ | +41.3 | +40.2 |

### Limits

The cell has an odd number of electrons, so without spin polarisation it must come out as a metal. A doubled cell or magnetic order may open a gap, and this calculation tried neither. The crystal conducts over twenty times better along (1.00, 0.00, 0.00) than across it. A metal so nearly one-dimensional is prone to a distortion or a spin wave that a larger cell would allow. Across that axis band transport hardly applies. Spin–orbit coupling, which is strong on Au, Hg and Tl, may split bands and reshape the sheets. A mesh twice as coarse, on the same density, changes the mean σ/τ by 4%, and a Fourier series smooths the places where bands cross. Spin–orbit coupling is left out. The time between collisions wasn't calculated, since that needs the coupling to phonons, so no resistivity is predicted. One time for all carriers often gives a metal's Seebeck coefficient the wrong sign.
